# Simulated properties of GdTlSnS4, polymorph S2

The nominal charges in GdTlSnS4 are Gd +3, Tl +1, Sn +4 and S -2. A structure search gave the polymorphs and their orderings their names. “The learned potential” is the interatomic potential of that search. Our DFT code, like VASP, is a plane-wave DFT code. These logs supplement a report on the compound, whose other calculations supply the inputs that aren't derived here.

S2, an ordered state, as partly relaxed in r²SCAN+rVV10 with no U, in fractional coordinates:
P1; a 3.810, b 11.258, c 31.814, α 90.0, β 90.0, γ 90.0
Gd 0.006 0.424 0.925
Gd 0.009 0.926 0.575
Gd 0.009 0.264 0.543
Gd 0.006 0.762 0.958
Gd 0.008 0.427 0.425
Gd 0.007 0.926 0.075
Gd 0.006 0.264 0.043
Gd 0.008 0.766 0.457
Tl 0.009 0.462 0.666
Tl 0.007 0.957 0.835
Tl 0.009 0.250 0.784
Tl 0.008 0.758 0.716
Tl 0.003 0.465 0.166
Tl 0.008 0.969 0.334
Tl 0.006 0.266 0.283
Tl 0.004 0.761 0.217
Sn 0.507 0.540 0.812
Sn 0.506 0.091 0.942
Sn 0.509 0.046 0.688
Sn 0.509 0.593 0.559
Sn 0.507 0.553 0.314
Sn 0.508 0.095 0.441
Sn 0.506 0.049 0.188
Sn 0.507 0.593 0.059
S 0.506 0.888 0.910
S 0.009 0.183 0.682
S 0.506 0.377 0.859
S 0.509 0.391 0.590
S 0.506 0.604 0.925
S 0.508 0.801 0.524
S 0.510 0.880 0.641
S 0.006 0.170 0.896
S 0.006 0.035 0.993
S 0.008 0.537 0.508
S 0.508 0.944 0.753
S 0.009 0.674 0.604
S 0.509 0.435 0.747
S 0.506 0.299 0.977
S 0.007 0.677 0.817
S 0.509 0.106 0.575
S 0.508 0.892 0.410
S 0.006 0.185 0.181
S 0.507 0.383 0.359
S 0.506 0.390 0.091
S 0.508 0.608 0.424
S 0.507 0.799 0.024
S 0.508 0.881 0.142
S 0.007 0.176 0.396
S 0.008 0.037 0.492
S 0.006 0.535 0.008
S 0.505 0.949 0.253
S 0.007 0.674 0.105
S 0.507 0.455 0.247
S 0.508 0.301 0.477
S 0.007 0.689 0.319
S 0.507 0.107 0.076
Gd has 8 S at 2.78–3.27 Å; Tl has 5 or 6 S at 3.05–3.67 Å (uncounted ones from 3.68); Sn has 4 or 6 S at 2.37–2.58 Å.
By those neighbours, the Gd polyhedra share corners and faces with one another and form sheets; the Tl polyhedra share corners, edges and faces with one another and form chains; the Sn polyhedra share corners and edges with one another and form chains. All the bonds between cations and anions together form a three-dimensional network.

A calculation below may use another cell or other axes, or relax the structure again.

## Magnetism of GdTlSnS4, polymorph S2

These runs look for the magnetic ground state. They fix a Hubbard U, try several fillings of the open shells, and go on to compare spin orders where there are any to compare.

Starting structure, polymorph S2, from a relaxation in r²SCAN+rVV10 that didn't meet its tolerances
atoms  volume (Å³ an atom)
56     24.365

Our DFT code, linear response in r²SCAN+U, polymorph S2, in a first state, with U in = Gd 4.0 eV, cell repeated 1×1×1
Crystal: 56 atoms, lattice volume = 1364.417 Å³
Gd (atom 40 and its equivalents): n₀ = 7.0321, χ₀ = -0.0123 eV⁻¹, χ = -0.0119 eV⁻¹, U = 2.589 eV
Gd (atom 41 and its equivalents): n₀ = 7.0322, χ₀ = -0.0123 eV⁻¹, χ = -0.0120 eV⁻¹, U = 2.601 eV
Gd (atom 42 and its equivalents): n₀ = 7.0315, χ₀ = -0.0122 eV⁻¹, χ = -0.0118 eV⁻¹, U = 2.531 eV
Gd (atom 43 and its equivalents): n₀ = 7.0315, χ₀ = -0.0122 eV⁻¹, χ = -0.0118 eV⁻¹, U = 2.528 eV
Gd (atom 44 and its equivalents): n₀ = 7.0321, χ₀ = -0.0123 eV⁻¹, χ = -0.0119 eV⁻¹, U = 2.587 eV
Gd (atom 45 and its equivalents): n₀ = 7.0321, χ₀ = -0.0123 eV⁻¹, χ = -0.0119 eV⁻¹, U = 2.589 eV
Gd (atom 46 and its equivalents): n₀ = 7.0314, χ₀ = -0.0121 eV⁻¹, χ = -0.0118 eV⁻¹, U = 2.526 eV
Gd (atom 47 and its equivalents): n₀ = 7.0314, χ₀ = -0.0121 eV⁻¹, χ = -0.0118 eV⁻¹, U = 2.522 eV

Mean energy of the shell's filled levels (eV), polymorph S2, and the U at which r²SCAN+U meets HSE06: U in + (HSE06 − at U in) / (at U in + 1 − at U in)
element  measured from                      HSE06   at U in  at U in + 1  U (eV)
Gd       the mean of the filled S p levels  -4.038  -4.145   -4.681       3.8

Our DFT code, linear response in r²SCAN+U, polymorph S2, in the lowest state of the search below, with U in = Gd 3.8 eV, cell repeated 1×1×1
Crystal: 56 atoms, lattice volume = 1364.417 Å³
Gd (atom 40 and its equivalents): n₀ = 7.0332, χ₀ = -0.0129 eV⁻¹, χ = -0.0125 eV⁻¹, U = 2.676 eV
Gd (atom 41 and its equivalents): n₀ = 7.0333, χ₀ = -0.0129 eV⁻¹, χ = -0.0125 eV⁻¹, U = 2.688 eV
Gd (atom 42 and its equivalents): n₀ = 7.0326, χ₀ = -0.0128 eV⁻¹, χ = -0.0123 eV⁻¹, U = 2.620 eV
Gd (atom 43 and its equivalents): n₀ = 7.0326, χ₀ = -0.0127 eV⁻¹, χ = -0.0123 eV⁻¹, U = 2.619 eV
Gd (atom 44 and its equivalents): n₀ = 7.0332, χ₀ = -0.0129 eV⁻¹, χ = -0.0125 eV⁻¹, U = 2.674 eV
Gd (atom 45 and its equivalents): n₀ = 7.0332, χ₀ = -0.0129 eV⁻¹, χ = -0.0125 eV⁻¹, U = 2.676 eV
Gd (atom 46 and its equivalents): n₀ = 7.0325, χ₀ = -0.0127 eV⁻¹, χ = -0.0123 eV⁻¹, U = 2.617 eV
Gd (atom 47 and its equivalents): n₀ = 7.0325, χ₀ = -0.0127 eV⁻¹, χ = -0.0123 eV⁻¹, U = 2.612 eV

Mean energy of the shell's filled levels (eV), polymorph S2, and the U at which r²SCAN+U meets HSE06: U in + (HSE06 − at U in) / (at U in + 1 − at U in)
element  measured from                      HSE06   at U in  at U in + 1  U (eV)
Gd       the mean of the filled S p levels  -4.038  -4.037   -4.574       3.8

U by element, polymorph S2. The U used comes from the state before the last search, as the mean over that element's sites, and the last column is how far it moves when recalculated in that search's lowest state
element  U used (eV)  from              change (eV)
Gd       3.8          matched to HSE06  0.0

Occupation-matrix control in r²SCAN+U, polymorph S2, Gd with 7 electrons: 1 of 1 starts converged (its two orbital bases give 1 distinct high-spin filling), and the lowest 1 are listed
start                                              above lowest (eV an ion)  gap (eV)  moments (μB)
↑ x3 y3 z3 x(y2-z2) y(z2-x2) z(x2-y2) xyz, ↓ none  0.0000                    1.21      Gd |m| 7.01 to 7.02

Our DFT code, U-ramping in r²SCAN+U, polymorph S2 (some columns)
ramp step   1: up U = 0.0000 eV  F+E_penalty+E_count = -243798.27932058 eV  (n_scf = 28, accepted)
ramp step   2: up U = 0.2500 eV  F+E_penalty+E_count = -243798.20327589 eV  (n_scf = 9, accepted)
ramp step   3: up U = 0.5000 eV  F+E_penalty+E_count = -243798.13073411 eV  (n_scf = 9, accepted)
ramp step   4: up U = 1.0000 eV  F+E_penalty+E_count = -243797.99532808 eV  (n_scf = 10, accepted)
ramp step   5: up U = 1.5000 eV  F+E_penalty+E_count = -243797.87156470 eV  (n_scf = 10, accepted)
ramp step   6: up U = 2.2500 eV  F+E_penalty+E_count = -243797.70484454 eV  (n_scf = 11, accepted)
ramp step   7: up U = 3.0000 eV  F+E_penalty+E_count = -243797.55746853 eV  (n_scf = 10, accepted)
ramp step   8: up U = 3.7500 eV  F+E_penalty+E_count = -243797.42630350 eV  (n_scf = 10, accepted)
ramp step   9: up U = 3.8000 eV  F+E_penalty+E_count = -243797.41807031 eV  (n_scf = 7, accepted)

The routes to the ground state at that U, polymorph S2. Each is named for its start, which the run is free to leave. The fillings tried have the nominal charge's count of electrons, or one within an electron of it. Where none of them beat the state that the search began with, an element's lowest filling is that state's
route                          E (eV)         gap (eV)  moments (μB)
lowest of all                  -243797.41807  1.212     Gd +7.01,+7.01,+7.02,+7.02,+7.01,+7.01,+7.02,+7.02
each element's lowest filling  -243797.41807  1.212     Gd +7.01,+7.01,+7.02,+7.02,+7.01,+7.01,+7.02,+7.02
Our code's search              -243797.41807  1.212     Gd +7.01,+7.01,+7.02,+7.02,+7.01,+7.01,+7.02,+7.02
U-ramping                      -243797.41807  1.212     Gd +7.01,+7.01,+7.02,+7.02,+7.01,+7.01,+7.02,+7.02

The state that goes on, after relaxation of the cell and atoms in r²SCAN+U+D4, polymorph S2
state      atoms  volume (Å³ an atom)  space group  E (eV)         gap (eV)  moments (μB)
filling 1  56     24.783               Pmc2_1       -243805.30177  1.237     Gd +7.02,+7.02,+7.02,+7.02,+7.02,+7.02,+7.02,+7.02

The primitive cell to which the supercells and wavevectors below refer, and its spins, polymorph S2
a =   3.8248   0.0004   0.0011  (Å; length 3.825)
b =  -0.0011  11.2587   0.0033  (Å; length 11.259)
c =  -0.0102  -0.0222  32.2294  (Å; length 32.229)
element  fractional position   moment (μB)
Gd       0.0077 0.4245 0.9252  +7.02
Gd       0.0083 0.9263 0.5750  +7.02
Gd       0.0083 0.2649 0.5421  +7.02
Gd       0.0076 0.7628 0.9583  +7.02
Gd       0.0084 0.4261 0.4253  +7.02
Gd       0.0076 0.9246 0.0751  +7.02
Gd       0.0077 0.2630 0.0420  +7.02
Gd       0.0083 0.7647 0.4582  +7.02

Collinear spin orders in r²SCAN+U, polymorph S2: the lowest 14 of 32, each against parallel spins in its own supercell (rows of the matrix on the primitive cell)
supercell    spins             above parallel (meV a primitive cell)  gap (eV)
100/010/001  uudduudd          -32.742                                1.25
100/011/002  dddududuuuududud  -25.201                                1.28
100/010/001  uuuddudu          -24.319                                1.26
100/011/002  dduududuuuddudud  -23.490                                1.28
100/011/002  uddduuddduuudddu  -23.016                                1.28
100/010/001  uudddduu          -22.345                                1.28
200/010/001  duuuudduudduduud  -20.977                                1.28
200/010/001  udduduuduuududdu  -20.301                                1.28
110/020/001  duddddududuuuudu  -19.146                                1.28
100/010/001  uduuudud          -19.120                                1.27
100/010/001  uuuuuudd          -18.722                                1.26
100/010/001  uduududd          -18.721                                1.28
200/010/001  uuuuuuuddddddddu  -17.810                                1.28
110/020/001  dudududuuduuudud  -17.667                                1.28

The order that is called the lowest from here on, polymorph S2
uudduudd in 100/010/001
By total energy a primitive cell, a run in another supercell lies below it, because the two supercells' parallel starts differ by more than its lead over that run. That can come from their k-meshes, or from a parallel start trapped in a higher state, which would flatter its supercell's orders, so this order may not be the lowest.

Our DFT code, HSE06, polymorph S2, the lowest order, run in supercell 100/011/002
Crystal: 112 atoms, lattice volume = 2775.714 Å³
Magnetization: 0.0000 μB (552.0000 up, 552.0000 down)
Absolute magnetization: 114.7965 μB (∫|ρ↑−ρ↓|, with the PAW one-centre terms)
E sigma→0 (E₀):  -486857.861804 eV

Our DFT code, HSE06, polymorph S2, a rival (dddududuuuududud in 100/011/002), run in supercell 100/011/002
Crystal: 112 atoms, lattice volume = 2775.714 Å³
Magnetization: 0.0000 μB (552.0000 up, 552.0000 down)
Absolute magnetization: 114.8138 μB (∫|ρ↑−ρ↓|, with the PAW one-centre terms)
E sigma→0 (E₀):  -486857.852518 eV

That rival above the lowest order, polymorph S2. It is the closest among the orders that fit one supercell with the lowest, kept their moments before the hybrid and differ from it in the fitted pairs' alignments. The hybrid's difference is rounded to a hundredth of a meV
functional  meV a primitive cell
r²SCAN+U    7.542
HSE06       4.640

The lowest order after its own relaxation in r²SCAN+U+D4, polymorph S2
state         atoms  volume (Å³ an atom)  space group  E (eV)         gap (eV)  moments (μB)
lowest order  56     24.783               Pmc2_1       -243805.33466  1.247     Gd +7.03,+7.03,-7.03,-7.03,+7.03,+7.03,-7.03,-7.03



Our DFT code, the lowest of the runs with spin–orbit coupling, polymorph S2. Fully relativistic potentials give this energy a zero of its own
Magnetization: |M| = 0.0001 μB,  M = (-0.0000, -0.0001, +0.0000) μB
E sigma→0 (E₀):  -243291.944471 eV
--- Hubbard shell moments (per corrected site; Tr N in electrons; μ in μ_B) ---
  shell 0 (Gd): Tr N=7.0315  μ_S=(+0.0000, +6.9356, -0.0000)  μ_L=(-0.0000, +0.0148, -0.0001)  μ=(-0.0000, +6.9504, -0.0001)
  shell 1 (Gd): Tr N=7.0315  μ_S=(-0.0000, +6.9356, +0.0000)  μ_L=(+0.0000, +0.0148, +0.0000)  μ=(-0.0000, +6.9504, +0.0001)
  shell 2 (Gd): Tr N=7.0315  μ_S=(-0.0000, -6.9358, -0.0000)  μ_L=(+0.0000, -0.0152, +0.0001)  μ=(+0.0000, -6.9510, +0.0001)
  shell 3 (Gd): Tr N=7.0315  μ_S=(-0.0000, -6.9358, +0.0000)  μ_L=(+0.0000, -0.0152, -0.0001)  μ=(+0.0000, -6.9509, -0.0001)
  shell 4 (Gd): Tr N=7.0315  μ_S=(-0.0000, +6.9356, -0.0000)  μ_L=(-0.0000, +0.0148, -0.0000)  μ=(-0.0000, +6.9504, -0.0001)
  (the other shells' lines are left out)

Our DFT code, high-frequency dielectric response in HSE06, polymorph S2
The run left the spins that it started with, so it sets no share of exact exchange, and the final method is HSE06+D4.

On the structure relaxed in HSE06+D4, polymorph S2 (56 atoms, Pmc2_1, 24.422 Å³ an atom). The gaps are between the points of a coarse k-mesh, and so are upper limits
method and order          E (eV)         gap (eV)  net moment (μB)  moments (μB)
HSE06+D4, lowest order    -243447.97609  1.788     0.0              Gd +7.00,+7.00,-7.00,-7.00,+7.00,+7.00,-7.00,-7.00
HSE06+D4, parallel spins  -243447.95688  1.782     56.0             Gd +6.99,+6.99,+7.00,+7.00,+6.99,+6.99,+7.00,+7.00

The lowest order's own cell after that relaxation, and its moments over 0.3 μB, polymorph S2
a =   3.8262   0.0004   0.0012  (Å; length 3.826)
b =  -0.0011  11.1819   0.0019  (Å; length 11.182)
c =  -0.0097  -0.0258  31.9651  (Å; length 31.965)
element  fractional position   moment (μB)
Gd       0.0078 0.4236 0.9257  +7.00
Gd       0.0081 0.9261 0.5745  +7.00
Gd       0.0081 0.2633 0.5424  -7.00
Gd       0.0078 0.7605 0.9581  -7.00
Gd       0.0081 0.4258 0.4258  +7.00
Gd       0.0078 0.9238 0.0746  +7.00
Gd       0.0078 0.2608 0.0423  -7.00
Gd       0.0081 0.7631 0.4580  -7.00

### Limits

An order is the lowest only among the collinear ones that were tried, and on the one state of the open shells that they started from. Any temperature is for classical spins with fitted couplings. For an open f shell that isn't half filled, those leave out the shell's large anisotropy, and the temperature is no prediction.

## Charges and bonding of GdTlSnS4 in polymorph S2

It is one ordered structure, in space group P1.

Bader's analysis divides space at the surfaces across which the electron density has no gradient, so that each nucleus has a basin. The basins were found in the density of all electrons, rebuilt from the projector-augmented waves, with the weights of Yu and Trinkle in critic2. The smooth valence density was then added up in them, since a grid can't resolve the cusps at the nuclei.

The cell has 56 atoms, and these vectors in Å, which fix the axes x, y and z and all fractional coordinates: a₁ = (3.8096, 0.0003, -0.0001); a₂ = (-0.0015, 11.2577, 0.0038); a₃ = (-0.0200, -0.0206, 31.8137). The density is that of r²SCAN+rVV10 in VASP at 600 eV, on a 5×2×1 mesh of k-points, and is tabulated on a grid of 60×162×480 points. A Hubbard U − J of 4.9 eV on the f shell of Gd is added, as calculated in VASP for this composition, from linear response, and the structure is kept as it was relaxed, without a U and with the relaxation's own spins. The spins are in the lowest collinear order that was found for a cell of 56 atoms, with opposed sublattices.

```
       N       E                     dE             d eps       ncg     rms          rms(c)
DAV:   1     0.134505170022E+05    0.13451E+05   -0.15944E+05 15000   0.710E+03
DAV:   2     0.462765712106E+04   -0.88229E+04   -0.75415E+04 10616   0.186E+03
DAV:   3     0.745023246636E+03   -0.38826E+04   -0.35918E+04 11112   0.626E+02
DAV:   4    -0.713781165501E+03   -0.14588E+04   -0.13067E+04 16896   0.467E+02
DAV:   5    -0.116466926985E+04   -0.45089E+03   -0.40860E+03 16312   0.358E+02
DAV:   6    -0.129387610035E+04   -0.12921E+03   -0.12423E+03 17152   0.235E+02    0.116E+03
DAV:   7    -0.122097259193E+04    0.72904E+02   -0.36402E+02 15040   0.148E+02    0.353E+02
DAV:   8    -0.124520610711E+04   -0.24234E+02   -0.17657E+02 17224   0.655E+01    0.287E+02
DAV:   9    -0.124830070158E+04   -0.30946E+01   -0.54325E+01 16968   0.453E+01    0.889E+01
DAV:  10    -0.125039674595E+04   -0.20960E+01   -0.16359E+01 17160   0.238E+01    0.544E+01
DAV:  11    -0.125082009941E+04   -0.42335E+00   -0.50335E+00 17280   0.117E+01    0.702E+01
DAV:  12    -0.125113560948E+04   -0.31551E+00   -0.21556E+00 17280   0.779E+00    0.923E+01
DAV:  13    -0.125117335703E+04   -0.37748E-01   -0.23166E+00 16040   0.924E+00    0.233E+01
DAV:  14    -0.125142234018E+04   -0.24898E+00   -0.14543E+00 16704   0.571E+00    0.578E+01
DAV:  15    -0.125142472971E+04   -0.23895E-02   -0.66581E-01 16928   0.372E+00    0.643E+01
DAV:  16    -0.125137256670E+04    0.52163E-01   -0.48107E-01 16616   0.374E+00    0.411E+01
DAV:  17    -0.125137058900E+04    0.19777E-02   -0.60786E-01 16224   0.397E+00    0.825E+00
DAV:  18    -0.125140152092E+04   -0.30932E-01   -0.31772E-01 17120   0.267E+00    0.204E+01
DAV:  19    -0.125140700679E+04   -0.54859E-02   -0.15896E-01 16968   0.162E+00    0.165E+01
DAV:  20    -0.125141755750E+04   -0.10551E-01   -0.10927E-01 17280   0.120E+00    0.144E+01
DAV:  21    -0.125142431723E+04   -0.67597E-02   -0.77203E-02 17176   0.104E+00    0.135E+01
DAV:  22    -0.125142916794E+04   -0.48507E-02   -0.58334E-02 17280   0.842E-01    0.126E+01
DAV:  23    -0.125143038527E+04   -0.12173E-02   -0.45874E-02 17216   0.796E-01    0.933E+00
DAV:  24    -0.125143258982E+04   -0.22046E-02   -0.41260E-02 17200   0.730E-01    0.535E+00
DAV:  25    -0.125143532718E+04   -0.27374E-02   -0.28653E-02 17272   0.641E-01    0.252E+00
DAV:  26    -0.125143742384E+04   -0.20967E-02   -0.20699E-02 17256   0.510E-01    0.137E+00
DAV:  27    -0.125143885791E+04   -0.14341E-02   -0.15719E-02 17280   0.441E-01    0.109E+00
DAV:  28    -0.125143998394E+04   -0.11260E-02   -0.12290E-02 17280   0.355E-01    0.921E-01
DAV:  29    -0.125144090890E+04   -0.92496E-03   -0.92913E-03 17280   0.336E-01    0.933E-01
DAV:  30    -0.125144161102E+04   -0.70212E-03   -0.71651E-03 17056   0.269E-01    0.984E-01
DAV:  31    -0.125144215288E+04   -0.54186E-03   -0.54774E-03 16880   0.251E-01    0.878E-01
DAV:  32    -0.125144257735E+04   -0.42447E-03   -0.42262E-03 15648   0.205E-01    0.819E-01
DAV:  33    -0.125144290113E+04   -0.32378E-03   -0.32341E-03 14632   0.185E-01    0.738E-01
DAV:  34    -0.125144314926E+04   -0.24813E-03   -0.24861E-03 12664   0.153E-01    0.682E-01
DAV:  35    -0.125144333900E+04   -0.18974E-03   -0.19149E-03 12280   0.136E-01    0.594E-01
DAV:  36    -0.125144348534E+04   -0.14634E-03   -0.14614E-03 10592   0.116E-01    0.505E-01
DAV:  37    -0.125144360032E+04   -0.11499E-03   -0.11328E-03 10096   0.102E-01    0.358E-01
DAV:  38    -0.125144368870E+04   -0.88374E-04   -0.86867E-04  8792   0.923E-02    0.253E-01
DAV:  39    -0.125144375744E+04   -0.68743E-04   -0.67737E-04  8568   0.794E-02    0.173E-01
DAV:  40    -0.125144381118E+04   -0.53738E-04   -0.52662E-04  8040   0.758E-02    0.809E-02
DAV:  41    -0.125144385428E+04   -0.43101E-04   -0.41291E-04  7896   0.663E-02    0.361E-02
DAV:  42    -0.125144388744E+04   -0.33157E-04   -0.32291E-04  7584   0.641E-02    0.136E-02
DAV:  43    -0.125144391352E+04   -0.26081E-04   -0.25431E-04  7368   0.568E-02    0.247E-02
DAV:  44    -0.125144393327E+04   -0.19748E-04   -0.20126E-04  7320   0.559E-02    0.252E-02
DAV:  45    -0.125144394912E+04   -0.15850E-04   -0.16002E-04  7320   0.493E-02
   1 F= -.12514439E+04 E0= -.12514439E+04  d E =-.273019E-71  mag=     0.0000
```

This is critic2's table, with the atoms in order of atomic number. Volumes are in bohr³, each of 0.14818 Å³. The last column has the valence electrons in each basin, and the columns cp, ncp and mult, which label the sites, aren't used. Nor are Pop and Lap, the sums of the whole density and its Laplacian, which the cusps spoil.

```
* Integrated atomic properties
# Integrable properties 1 to 4
# Id   cp   ncp   Name  Z   mult     Volume            Pop             Lap          electrons
  1    1    1      S    16  --   1.82918423E+02  1.72589078E+01 -4.17338709E-02  7.07913370E+00
  2    2    2      S    16  --   2.04356513E+02  1.63855295E+01 -3.96550627E-01  6.85981626E+00
  3    3    3      S    16  --   1.77439334E+02  1.68229323E+01  2.18768781E-02  6.99604609E+00
  4    4    4      S    16  --   1.83003189E+02  1.66631199E+01  3.18345140E-02  7.07890251E+00
  5    5    5      S    16  --   1.84056261E+02  1.75397788E+01  2.17503122E-01  7.23993542E+00
  6    6    6      S    16  --   1.64104793E+02  1.67544542E+01 -8.02972615E-02  7.20177695E+00
  7    7    7      S    16  --   1.76734322E+02  1.65637416E+01 -2.20517302E-02  6.99403815E+00
  8    8    8      S    16  --   1.74596341E+02  1.66343626E+01 -2.52610945E-01  6.95364400E+00
  9    9    9      S    16  --   1.60635270E+02  1.65817716E+01  1.48445449E-01  7.05562518E+00
  10   10   10     S    16  --   1.60544039E+02  1.69176696E+01 -6.27719307E-02  7.05609986E+00
  11   11   11     S    16  --   2.01593118E+02  1.67033401E+01 -3.48700466E-02  6.93535472E+00
  12   12   12     S    16  --   1.74484158E+02  1.70293179E+01 -5.45860066E-01  6.95466060E+00
  13   13   13     S    16  --   2.01919490E+02  1.63894205E+01 -2.84756219E-02  6.93101393E+00
  14   14   14     S    16  --   1.64658354E+02  1.69038225E+01  5.19758420E-02  7.20098053E+00
  15   15   15     S    16  --   2.08117214E+02  1.64096667E+01 -1.23379383E+00  6.86440300E+00
  16   16   16     S    16  --   1.82787793E+02  1.70446047E+01  4.99096910E-02  7.23999187E+00
  17   17   17     S    16  --   1.83232268E+02  1.65452762E+01  3.09304652E-02  7.07614887E+00
  18   18   18     S    16  --   2.05690537E+02  1.71466471E+01  3.34190630E-01  6.86194342E+00
  19   19   19     S    16  --   1.77223832E+02  1.71202761E+01  3.64638244E-02  6.99182905E+00
  20   20   20     S    16  --   1.82518870E+02  1.67365597E+01 -4.51740219E-02  7.07714387E+00
  21   21   21     S    16  --   1.82262520E+02  1.67803613E+01 -1.22407969E-01  7.24015801E+00
  22   22   22     S    16  --   1.64467501E+02  1.66664292E+01 -4.93022987E-02  7.19859708E+00
  23   23   23     S    16  --   1.77147715E+02  1.68166095E+01 -1.08049373E-02  6.99496165E+00
  24   24   24     S    16  --   1.74714250E+02  1.65866679E+01 -7.57342777E-02  6.95712871E+00
  25   25   25     S    16  --   1.60359950E+02  1.69542800E+01 -1.93571368E-01  7.05845981E+00
  26   26   26     S    16  --   1.60745058E+02  1.68401222E+01 -7.84521316E-02  7.05861781E+00
  27   27   27     S    16  --   2.01661400E+02  1.66889836E+01  2.12616594E-02  6.93479680E+00
  28   28   28     S    16  --   1.74544531E+02  1.67755285E+01 -2.26219162E-01  6.95593135E+00
  29   29   29     S    16  --   2.01237009E+02  1.66007584E+01  8.56621372E-02  6.93936524E+00
  30   30   30     S    16  --   1.64376730E+02  1.69269275E+01 -7.83244410E-02  7.19909926E+00
  31   31   31     S    16  --   2.04041951E+02  1.65898038E+01 -6.54604903E-01  6.85948766E+00
  32   32   32     S    16  --   1.81867559E+02  1.68157250E+01 -1.76371403E-01  7.23939073E+00
  33   33   33     Sn   50  --   1.21179613E+02  4.62607789E+01 -2.48936501E-02  1.24587781E+01
  34   34   34     Sn   50  --   9.81538715E+01  4.70516682E+01 -4.85700555E-02  1.23153726E+01
  35   35   35     Sn   50  --   1.20460742E+02  4.66178264E+01  3.73922856E-02  1.24592391E+01
  36   36   36     Sn   50  --   9.81716460E+01  4.69773628E+01 -4.33342685E-02  1.23151545E+01
  37   37   37     Sn   50  --   1.20169004E+02  4.62745010E+01  3.37921003E-04  1.24579395E+01
  38   38   38     Sn   50  --   9.81777294E+01  4.66336587E+01 -3.53410015E-02  1.23157314E+01
  39   39   39     Sn   50  --   1.20717043E+02  4.79264616E+01  6.14129334E-02  1.24591168E+01
  40   40   40     Sn   50  --   9.81414142E+01  4.67242364E+01 -5.75680950E-02  1.23157279E+01
  41   41   41     Gd   64  --   1.09808879E+02  5.91554322E+01  1.86682870E-01  1.60668460E+01
  42   42   42     Gd   64  --   1.09543082E+02  6.17051416E+01  5.18742922E-01  1.60686672E+01
  43   43   43     Gd   64  --   1.11817636E+02  5.88221560E+01  1.00291366E-01  1.60603974E+01
  44   44   44     Gd   64  --   1.11873188E+02  5.83334407E+01  6.97991819E-02  1.60605229E+01
  45   45   45     Gd   64  --   1.09581954E+02  6.01852986E+01  8.68535787E-02  1.60687822E+01
  46   46   46     Gd   64  --   1.09605650E+02  6.15262341E+01  3.75700686E-01  1.60681832E+01
  47   47   47     Gd   64  --   1.11826303E+02  5.99775849E+01 -1.53359401E-02  1.60597616E+01
  48   48   48     Gd   64  --   1.11778959E+02  5.92780693E+01  2.12219933E-01  1.60599747E+01
  49   49   49     Tl   81  --   2.00594146E+02  7.42373818E+01  4.41936654E-01  1.43693812E+01
  50   50   50     Tl   81  --   2.00608558E+02  8.11403899E+01  1.03758100E+00  1.43684985E+01
  51   51   51     Tl   81  --   2.10373968E+02  7.31202716E+01  7.64656521E-02  1.44062908E+01
  52   52   52     Tl   81  --   2.13643870E+02  7.53396154E+01  2.54119541E-01  1.44095596E+01
  53   53   53     Tl   81  --   1.99445655E+02  7.64580902E+01 -2.42312060E-01  1.43681201E+01
  54   54   54     Tl   81  --   1.99852628E+02  7.52899348E+01  5.38900831E-01  1.43679680E+01
  55   55   55     Tl   81  --   2.13252231E+02  7.91855052E+01 -6.42629199E-02  1.44094684E+01
  56   56   56     Tl   81  --   2.10725884E+02  7.63420554E+01 -8.68907320E-02  1.44060370E+01
------------------------------------------------------------------------------------------------
  Sum                            9.20754394E+03  2.00175649E+03 -4.03235084E-11  5.68000001E+02
```

critic2 took 13.8 s, reading the grids included, with 16 threads (AMD EPYC).

The basins hold 568.000 of the cell's 568 valence electrons, and fill 1364.42 of its 1364.42 Å³. An atom's charge is the valence count that the calculation gives it, less the electrons N in its basin. Its radius is that of a sphere of the basin's volume.

The moments are sums of VASP's spin density in soft-edged spheres round the atoms, as large as can be without overlapping (radii Gd 1.26 Å). They miss the spin between the spheres, so they can lie below VASP's projected moments.

| Site | Atoms | Fractional position | Valence | N | Charge (e) | Volume (Å³) | Radius (Å) | Moment in a sphere (μB) |
| --- | --- | --- | --- | --- | --- | --- | --- | --- |
| Gd1 | 1 | 0.006 0.424 0.925 | 18 | 16.067 | +1.933 | 16.27 | 1.57 | +7.04 |
| Gd2 | 1 | 0.009 0.926 0.575 | 18 | 16.069 | +1.931 | 16.23 | 1.57 | +7.04 |
| Gd3 | 1 | 0.009 0.264 0.543 | 18 | 16.060 | +1.940 | 16.57 | 1.58 | -7.04 |
| Gd4 | 1 | 0.006 0.762 0.958 | 18 | 16.061 | +1.939 | 16.58 | 1.58 | -7.04 |
| Gd5 | 1 | 0.008 0.427 0.425 | 18 | 16.069 | +1.931 | 16.24 | 1.57 | +7.04 |
| Gd6 | 1 | 0.007 0.926 0.075 | 18 | 16.068 | +1.932 | 16.24 | 1.57 | +7.04 |
| Gd7 | 1 | 0.006 0.264 0.043 | 18 | 16.060 | +1.940 | 16.57 | 1.58 | -7.04 |
| Gd8 | 1 | 0.008 0.766 0.457 | 18 | 16.060 | +1.940 | 16.56 | 1.58 | -7.04 |
| Tl1 | 1 | 0.009 0.462 0.666 | 15 | 14.369 | +0.631 | 29.72 | 1.92 | 0.00 |
| Tl2 | 1 | 0.007 0.957 0.835 | 15 | 14.368 | +0.632 | 29.73 | 1.92 | 0.00 |
| Tl3 | 1 | 0.009 0.250 0.784 | 15 | 14.406 | +0.594 | 31.17 | 1.95 | 0.00 |
| Tl4 | 1 | 0.008 0.758 0.716 | 15 | 14.410 | +0.590 | 31.66 | 1.96 | 0.00 |
| Tl5 | 1 | 0.003 0.465 0.166 | 15 | 14.368 | +0.632 | 29.55 | 1.92 | 0.00 |
| Tl6 | 1 | 0.008 0.969 0.334 | 15 | 14.368 | +0.632 | 29.62 | 1.92 | 0.00 |
| Tl7 | 1 | 0.006 0.266 0.283 | 15 | 14.409 | +0.591 | 31.60 | 1.96 | 0.00 |
| Tl8 | 1 | 0.004 0.761 0.217 | 15 | 14.406 | +0.594 | 31.23 | 1.95 | 0.00 |
| Sn1 | 1 | 0.507 0.540 0.812 | 14 | 12.459 | +1.541 | 17.96 | 1.62 | 0.00 |
| Sn2 | 1 | 0.506 0.091 0.942 | 14 | 12.315 | +1.685 | 14.54 | 1.51 | 0.00 |
| Sn3 | 1 | 0.509 0.046 0.688 | 14 | 12.459 | +1.541 | 17.85 | 1.62 | 0.00 |
| Sn4 | 1 | 0.509 0.593 0.559 | 14 | 12.315 | +1.685 | 14.55 | 1.51 | 0.00 |
| Sn5 | 1 | 0.507 0.553 0.314 | 14 | 12.458 | +1.542 | 17.81 | 1.62 | 0.00 |
| Sn6 | 1 | 0.508 0.095 0.441 | 14 | 12.316 | +1.684 | 14.55 | 1.51 | 0.00 |
| Sn7 | 1 | 0.506 0.049 0.188 | 14 | 12.459 | +1.541 | 17.89 | 1.62 | 0.00 |
| Sn8 | 1 | 0.507 0.593 0.059 | 14 | 12.316 | +1.684 | 14.54 | 1.51 | 0.00 |
| S1 | 1 | 0.506 0.888 0.910 | 6 | 7.079 | -1.079 | 27.11 | 1.86 | +0.03 |
| S2 | 1 | 0.009 0.183 0.682 | 6 | 6.860 | -0.860 | 30.28 | 1.93 | 0.00 |
| S3 | 1 | 0.506 0.377 0.859 | 6 | 6.996 | -0.996 | 26.29 | 1.84 | -0.02 |
| S4 | 1 | 0.509 0.391 0.590 | 6 | 7.079 | -1.079 | 27.12 | 1.86 | +0.03 |
| S5 | 1 | 0.506 0.604 0.925 | 6 | 7.240 | -1.240 | 27.27 | 1.87 | 0.00 |
| S6 | 1 | 0.508 0.801 0.524 | 6 | 7.202 | -1.202 | 24.32 | 1.80 | 0.00 |
| S7 | 1 | 0.510 0.880 0.641 | 6 | 6.994 | -0.994 | 26.19 | 1.84 | -0.02 |
| S8 | 1 | 0.006 0.170 0.896 | 6 | 6.954 | -0.954 | 25.87 | 1.83 | -0.01 |
| S9 | 1 | 0.006 0.035 0.993 | 6 | 7.056 | -1.056 | 23.80 | 1.78 | +0.01 |
| S10 | 1 | 0.008 0.537 0.508 | 6 | 7.056 | -1.056 | 23.79 | 1.78 | +0.01 |
| S11 | 1 | 0.508 0.944 0.753 | 6 | 6.935 | -0.935 | 29.87 | 1.92 | 0.00 |
| S12 | 1 | 0.009 0.674 0.604 | 6 | 6.955 | -0.955 | 25.86 | 1.83 | -0.01 |
| S13 | 1 | 0.509 0.435 0.747 | 6 | 6.931 | -0.931 | 29.92 | 1.93 | 0.00 |
| S14 | 1 | 0.506 0.298 0.977 | 6 | 7.201 | -1.201 | 24.40 | 1.80 | 0.00 |
| S15 | 1 | 0.007 0.677 0.817 | 6 | 6.864 | -0.864 | 30.84 | 1.95 | 0.00 |
| S16 | 1 | 0.509 0.106 0.575 | 6 | 7.240 | -1.240 | 27.09 | 1.86 | 0.00 |
| S17 | 1 | 0.508 0.892 0.410 | 6 | 7.076 | -1.076 | 27.15 | 1.86 | +0.03 |
| S18 | 1 | 0.006 0.185 0.181 | 6 | 6.862 | -0.862 | 30.48 | 1.94 | 0.00 |
| S19 | 1 | 0.507 0.383 0.359 | 6 | 6.992 | -0.992 | 26.26 | 1.84 | -0.02 |
| S20 | 1 | 0.506 0.390 0.091 | 6 | 7.077 | -1.077 | 27.05 | 1.86 | +0.03 |
| S21 | 1 | 0.508 0.608 0.424 | 6 | 7.240 | -1.240 | 27.01 | 1.86 | 0.00 |
| S22 | 1 | 0.507 0.799 0.024 | 6 | 7.199 | -1.199 | 24.37 | 1.80 | 0.00 |
| S23 | 1 | 0.508 0.881 0.142 | 6 | 6.995 | -0.995 | 26.25 | 1.84 | -0.02 |
| S24 | 1 | 0.007 0.176 0.396 | 6 | 6.957 | -0.957 | 25.89 | 1.84 | -0.01 |
| S25 | 1 | 0.008 0.037 0.492 | 6 | 7.059 | -1.059 | 23.76 | 1.78 | +0.01 |
| S26 | 1 | 0.006 0.535 0.008 | 6 | 7.059 | -1.059 | 23.82 | 1.78 | +0.01 |
| S27 | 1 | 0.505 0.949 0.253 | 6 | 6.935 | -0.935 | 29.88 | 1.93 | 0.00 |
| S28 | 1 | 0.007 0.674 0.105 | 6 | 6.956 | -0.956 | 25.86 | 1.83 | -0.01 |
| S29 | 1 | 0.507 0.455 0.247 | 6 | 6.939 | -0.939 | 29.82 | 1.92 | 0.00 |
| S30 | 1 | 0.508 0.301 0.477 | 6 | 7.199 | -1.199 | 24.36 | 1.80 | 0.00 |
| S31 | 1 | 0.007 0.689 0.319 | 6 | 6.859 | -0.859 | 30.24 | 1.93 | 0.00 |
| S32 | 1 | 0.507 0.107 0.076 | 6 | 7.239 | -1.239 | 26.95 | 1.86 | 0.00 |

For an error bar the charges were found again in r²SCAN+U with lighter settings: 500 eV, a 2×1×1 mesh, a grid of 48×144×384 points and no rVV10.

```
* Integrated atomic properties
# Integrable properties 1 to 4
# Id   cp   ncp   Name  Z   mult     Volume            Pop             Lap          electrons
  1    1    1      S    16  --   1.82720560E+02  1.65939550E+01 -8.83796014E-02  7.07270472E+00
  2    2    2      S    16  --   2.05294714E+02  1.64790151E+01  2.48152712E-01  6.88566760E+00
  3    3    3      S    16  --   1.76621256E+02  1.73488117E+01  1.19028913E-01  6.98835851E+00
  4    4    4      S    16  --   1.82814578E+02  1.65665105E+01 -2.30609179E-01  7.07290608E+00
  5    5    5      S    16  --   1.83973416E+02  1.75931229E+01  2.59641273E-01  7.23519731E+00
  6    6    6      S    16  --   1.64053604E+02  1.69443259E+01 -3.29206636E-02  7.20664346E+00
  7    7    7      S    16  --   1.75934692E+02  1.64561378E+01  4.37832237E-03  6.98666686E+00
  8    8    8      S    16  --   1.74936505E+02  1.66032626E+01  3.98388368E-03  6.96541865E+00
  9    9    9      S    16  --   1.60948627E+02  1.71652844E+01  4.55577023E-01  7.06991362E+00
  10   10   10     S    16  --   1.60860751E+02  1.68041304E+01  1.00639257E-01  7.07041368E+00
  11   11   11     S    16  --   2.00671809E+02  1.71456682E+01 -8.72896880E-02  6.92543390E+00
  12   12   12     S    16  --   1.74848906E+02  1.71099111E+01  1.65498410E-01  6.96702001E+00
  13   13   13     S    16  --   2.00897892E+02  1.65254595E+01  7.34406362E-02  6.92023990E+00
  14   14   14     S    16  --   1.64614170E+02  1.80401230E+01 -4.24150560E-02  7.20604314E+00
  15   15   15     S    16  --   2.09106684E+02  1.64179961E+01  8.02546049E-01  6.89005435E+00
  16   16   16     S    16  --   1.82697625E+02  1.68797519E+01  2.98466270E-01  7.23513002E+00
  17   17   17     S    16  --   1.83041944E+02  1.63811154E+01 -7.40044378E-02  7.06992767E+00
  18   18   18     S    16  --   2.06624226E+02  1.62294595E+01  1.77213254E+00  6.88754677E+00
  19   19   19     S    16  --   1.76411262E+02  1.65890030E+01  4.02486219E-02  6.98419128E+00
  20   20   20     S    16  --   1.82326996E+02  1.72926437E+01 -3.05975341E-01  7.07071745E+00
  21   21   21     S    16  --   1.82167903E+02  1.68364616E+01 -5.73539721E-03  7.23538073E+00
  22   22   22     S    16  --   1.64415364E+02  1.71232617E+01 -5.87286332E-02  7.20344278E+00
  23   23   23     S    16  --   1.76338265E+02  1.63837706E+01 -1.23701853E-01  6.98704154E+00
  24   24   24     S    16  --   1.75116787E+02  1.66794197E+01  3.36313093E-02  6.96998072E+00
  25   25   25     S    16  --   1.60664421E+02  1.67730259E+01  1.08780503E-01  7.07232704E+00
  26   26   26     S    16  --   1.61046146E+02  1.72857234E+01  3.01487601E-02  7.07234692E+00
  27   27   27     S    16  --   2.00701971E+02  1.65942454E+01 -5.02323364E-02  6.92468217E+00
  28   28   28     S    16  --   1.74928793E+02  1.70555937E+01  6.52460329E-01  6.96842468E+00
  29   29   29     S    16  --   2.00330789E+02  1.65755184E+01  3.29525560E-02  6.92987324E+00
  30   30   30     S    16  --   1.64320341E+02  1.68749386E+01  3.10025745E-02  7.20379707E+00
  31   31   31     S    16  --   2.04966612E+02  1.62645468E+01 -4.14060762E-02  6.88530090E+00
  32   32   32     S    16  --   1.81781684E+02  1.68890548E+01  4.11590763E-01  7.23449578E+00
  33   33   33     Sn   50  --   1.21223964E+02  4.62065159E+01 -1.03102047E-01  1.24484112E+01
  34   34   34     Sn   50  --   9.76694536E+01  4.67713696E+01 -4.19488656E-02  1.22989097E+01
  35   35   35     Sn   50  --   1.20493835E+02  4.67558221E+01 -4.15285675E-02  1.24488340E+01
  36   36   36     Sn   50  --   9.76948754E+01  4.47468226E+01 -8.11038340E-03  1.22988086E+01
  37   37   37     Sn   50  --   1.20194772E+02  4.53597037E+01  2.99839124E-02  1.24476524E+01
  38   38   38     Sn   50  --   9.77177160E+01  4.49482928E+01 -3.91205669E-02  1.22996758E+01
  39   39   39     Sn   50  --   1.20756550E+02  4.86562131E+01 -2.28210934E-02  1.24489520E+01
  40   40   40     Sn   50  --   9.76751469E+01  4.56312639E+01 -5.02295091E-02  1.22995873E+01
  41   41   41     Gd   64  --   1.09810912E+02  5.90392085E+01 -4.16470123E-02  1.60628134E+01
  42   42   42     Gd   64  --   1.09547644E+02  5.65602653E+01 -2.34844819E-01  1.60646850E+01
  43   43   43     Gd   64  --   1.11915664E+02  5.71205798E+01 -9.62747150E-02  1.60532859E+01
  44   44   44     Gd   64  --   1.11979943E+02  5.98061904E+01 -2.03122584E-01  1.60535247E+01
  45   45   45     Gd   64  --   1.09594613E+02  5.61001313E+01  2.28648343E-02  1.60649767E+01
  46   46   46     Gd   64  --   1.09613690E+02  6.02276100E+01 -6.04167399E-01  1.60642522E+01
  47   47   47     Gd   64  --   1.11922022E+02  5.90227785E+01 -1.47266278E-01  1.60527541E+01
  48   48   48     Gd   64  --   1.11874307E+02  5.67254849E+01 -5.99264108E-02  1.60528811E+01
  49   49   49     Tl   81  --   2.00954097E+02  7.31991822E+01  1.58052954E-01  1.43734682E+01
  50   50   50     Tl   81  --   2.00918576E+02  7.59396820E+01  8.44503900E-02  1.43730005E+01
  51   51   51     Tl   81  --   2.10868339E+02  7.66072103E+01 -2.65344216E-01  1.44121224E+01
  52   52   52     Tl   81  --   2.14110709E+02  8.08331852E+01 -7.73213264E-01  1.44148808E+01
  53   53   53     Tl   81  --   1.99744006E+02  8.81004249E+01 -1.78531213E+00  1.43722372E+01
  54   54   54     Tl   81  --   2.00167576E+02  7.32433303E+01  5.91394008E-02  1.43719112E+01
  55   55   55     Tl   81  --   2.13710423E+02  7.38051306E+01 -3.24881844E-02  1.44140565E+01
  56   56   56     Tl   81  --   2.11205815E+02  7.32914926E+01 -3.06925891E-01  1.44110438E+01
------------------------------------------------------------------------------------------------
  Sum                            9.20754394E+03  1.98719914E+03 -2.51769716E-11  5.68000013E+02
```

critic2 took 6.7 s, reading the grids included, with 16 threads (AMD EPYC).

Then they were found with those settings in the hybrid HSE06, with no U.

```
       N       E                     dE             d eps       ncg     rms          rms(c)
DAV:   1    -0.469621485961E+03   -0.46962E+03   -0.17339E+01  3904   0.163E+01    0.119E+02
DAV:   2    -0.469869220712E+03   -0.24773E+00   -0.20318E+00  5024   0.802E+00    0.889E+01
DAV:   3    -0.469891042694E+03   -0.21822E-01   -0.25397E-01  4944   0.300E+00    0.630E+01
DAV:   4    -0.469895986278E+03   -0.49436E-02   -0.86036E-02  4016   0.157E+00    0.465E+01
DAV:   5    -0.469897839386E+03   -0.18531E-02   -0.40453E-02  3104   0.100E+00    0.347E+01
DAV:   6    -0.469899000135E+03   -0.11607E-02   -0.25371E-02  2512   0.760E-01    0.259E+01
DAV:   7    -0.469899985702E+03   -0.98557E-03   -0.17773E-02  2112   0.649E-01    0.194E+01
DAV:   8    -0.469900843832E+03   -0.85813E-03   -0.13459E-02  1904   0.596E-01    0.145E+01
DAV:   9    -0.469901637435E+03   -0.79360E-03   -0.10930E-02  1920   0.572E-01    0.109E+01
DAV:  10    -0.469902328221E+03   -0.69079E-03   -0.85778E-03  1856   0.551E-01    0.815E+00
DAV:  11    -0.469902931169E+03   -0.60295E-03   -0.70202E-03  1856   0.520E-01    0.609E+00
DAV:  12    -0.469903451442E+03   -0.52027E-03   -0.57395E-03  1856   0.510E-01    0.455E+00
DAV:  13    -0.469903901299E+03   -0.44986E-03   -0.47934E-03  1856   0.466E-01    0.339E+00
DAV:  14    -0.469904277451E+03   -0.37615E-03   -0.38914E-03  1856   0.459E-01
   1 F= -.46990428E+03 E0= -.46990428E+03  d E =-.560226E-87  mag=     0.0000
```

```
* Integrated atomic properties
# Integrable properties 1 to 4
# Id   cp   ncp   Name  Z   mult     Volume            Pop             Lap          electrons
  1    1    1      S    16  --   1.82917043E+02  1.66044709E+01 -8.85106756E-02  7.08282872E+00
  2    2    2      S    16  --   2.05582604E+02  1.64866588E+01  1.90091647E-01  6.89369073E+00
  3    3    3      S    16  --   1.76906627E+02  1.73593188E+01  1.19715610E-01  6.99878499E+00
  4    4    4      S    16  --   1.83011725E+02  1.65769152E+01 -2.23867979E-01  7.08297571E+00
  5    5    5      S    16  --   1.84132167E+02  1.76060424E+01  2.76023612E-01  7.24732343E+00
  6    6    6      S    16  --   1.63918828E+02  1.69496244E+01 -2.82128326E-02  7.21099233E+00
  7    7    7      S    16  --   1.76225099E+02  1.64667838E+01  1.66226029E-03  6.99724102E+00
  8    8    8      S    16  --   1.75126428E+02  1.66151578E+01  1.62506706E-02  6.97675998E+00
  9    9    9      S    16  --   1.60920127E+02  1.71732810E+01  4.53678768E-01  7.07697144E+00
  10   10   10     S    16  --   1.60829761E+02  1.68120148E+01  1.06928094E-01  7.07741164E+00
  11   11   11     S    16  --   2.01314370E+02  1.71624612E+01 -8.18650159E-02  6.94258595E+00
  12   12   12     S    16  --   1.75029895E+02  1.71217284E+01  2.08220843E-01  6.97829732E+00
  13   13   13     S    16  --   2.01516809E+02  1.65418012E+01  7.64014685E-02  6.93694940E+00
  14   14   14     S    16  --   1.64481986E+02  1.80455418E+01 -2.59039938E-02  7.21045921E+00
  15   15   15     S    16  --   2.09403429E+02  1.64258750E+01  7.97801598E-01  6.89835044E+00
  16   16   16     S    16  --   1.82852123E+02  1.68925592E+01  2.94928119E-01  7.24719046E+00
  17   17   17     S    16  --   1.83237381E+02  1.63914977E+01 -6.49246345E-02  7.07994679E+00
  18   18   18     S    16  --   2.06911145E+02  1.62371730E+01  1.79266063E+00  6.89564132E+00
  19   19   19     S    16  --   1.76701570E+02  1.65995233E+01  3.66008568E-02  6.99465518E+00
  20   20   20     S    16  --   1.82522454E+02  1.73030737E+01 -3.19920935E-01  7.08074413E+00
  21   21   21     S    16  --   1.82324904E+02  1.68494116E+01  4.33053623E-03  7.24757172E+00
  22   22   22     S    16  --   1.64282164E+02  1.71286373E+01 -4.75824500E-02  7.20783133E+00
  23   23   23     S    16  --   1.76625148E+02  1.63943539E+01 -1.22334817E-01  6.99752468E+00
  24   24   24     S    16  --   1.75304322E+02  1.66913202E+01  4.63595152E-02  6.98134232E+00
  25   25   25     S    16  --   1.60630347E+02  1.67808771E+01  1.00394269E-01  7.07928449E+00
  26   26   26     S    16  --   1.61013477E+02  1.72936762E+01  2.46511773E-02  7.07937204E+00
  27   27   27     S    16  --   2.01335644E+02  1.66109340E+01 -5.40882867E-02  6.94171420E+00
  28   28   28     S    16  --   1.75119783E+02  1.70675353E+01  6.02105174E-01  6.97976577E+00
  29   29   29     S    16  --   2.00975639E+02  1.65924233E+01  2.48606935E-02  6.94715082E+00
  30   30   30     S    16  --   1.64188677E+02  1.68803395E+01  3.16127264E-02  7.20824824E+00
  31   31   31     S    16  --   2.05244820E+02  1.62720713E+01 -5.03420215E-02  6.89318173E+00
  32   32   32     S    16  --   1.81935830E+02  1.69019844E+01  3.95144701E-01  7.24661463E+00
  33   33   33     Sn   50  --   1.20674866E+02  4.61951097E+01 -1.18942765E-01  1.24374208E+01
  34   34   34     Sn   50  --   9.74820478E+01  4.67567779E+01 -4.21770208E-02  1.22841498E+01
  35   35   35     Sn   50  --   1.19944530E+02  4.67439974E+01 -4.83588939E-02  1.24375559E+01
  36   36   36     Sn   50  --   9.75074074E+01  4.47323972E+01 -8.04078680E-03  1.22840894E+01
  37   37   37     Sn   50  --   1.19654946E+02  4.53481225E+01  1.89365437E-02  1.24363970E+01
  38   38   38     Sn   50  --   9.75293701E+01  4.49338366E+01 -3.80584315E-02  1.22849638E+01
  39   39   39     Sn   50  --   1.20208432E+02  4.86446674E+01 -1.55388069E-02  1.24377414E+01
  40   40   40     Sn   50  --   9.74860628E+01  4.56166940E+01 -4.55844268E-02  1.22848249E+01
  41   41   41     Gd   64  --   1.09934803E+02  5.90300479E+01 -5.24936272E-03  1.60536420E+01
  42   42   42     Gd   64  --   1.09675640E+02  5.65512813E+01 -2.10614631E-01  1.60556810E+01
  43   43   43     Gd   64  --   1.11973967E+02  5.71093409E+01 -9.53511008E-02  1.60420238E+01
  44   44   44     Gd   64  --   1.12036268E+02  5.97949032E+01 -2.13408848E-01  1.60422439E+01
  45   45   45     Gd   64  --   1.09721331E+02  5.60911094E+01  2.58657675E-02  1.60559227E+01
  46   46   46     Gd   64  --   1.09740805E+02  6.02185514E+01 -5.77472266E-01  1.60551926E+01
  47   47   47     Gd   64  --   1.11980290E+02  5.90114595E+01 -1.49205036E-01  1.60414099E+01
  48   48   48     Gd   64  --   1.11932256E+02  5.67141674E+01 -6.89714891E-02  1.60415534E+01
  49   49   49     Tl   81  --   2.00476900E+02  7.31821112E+01  1.51468901E-01  1.43573100E+01
  50   50   50     Tl   81  --   2.00434441E+02  7.59226159E+01  7.17684211E-02  1.43568548E+01
  51   51   51     Tl   81  --   2.10306379E+02  7.65877731E+01 -2.62964796E-01  1.43939509E+01
  52   52   52     Tl   81  --   2.13568045E+02  8.08137640E+01 -8.12222632E-01  1.43968047E+01
  53   53   53     Tl   81  --   1.99264761E+02  8.80835246E+01 -1.78043281E+00  1.43562421E+01
  54   54   54     Tl   81  --   1.99689450E+02  7.32264057E+01  5.49064301E-02  1.43558604E+01
  55   55   55     Tl   81  --   2.13157603E+02  7.37857305E+01 -4.69713235E-02  1.43959243E+01
  56   56   56     Tl   81  --   2.10641013E+02  7.32720802E+01 -2.76249966E-01  1.43928515E+01
------------------------------------------------------------------------------------------------
  Sum                            9.20754394E+03  1.98720153E+03 -3.78318488E-11  5.68000013E+02
```

The error bar is the root of the sum of the squares of the two changes in each element's mean. It covers the settings and the choice between these two functionals, and not the choice of how to divide space.

| Element | First run (e) | Lighter settings (e) | HSE06 (e) | ± |
| --- | --- | --- | --- | --- |
| Gd | +1.936 | +1.941 | +1.952 | 0.012 |
| Tl | +0.612 | +0.607 | +0.624 | 0.018 |
| Sn | +1.613 | +1.626 | +1.639 | 0.019 |
| S | -1.040 | -1.044 | -1.054 | 0.011 |

Hirshfeld's rule divides space otherwise. It shares the density at each point among the atoms in proportion to their free, neutral densities, and usually gives smaller charges. Here it was applied to the smooth valence density of the first run.

```
* Integrated atomic properties
# Integrable properties 1 to 4
# Id   cp   ncp   Name  Z   mult     Volume            Pop             Lap          electrons
  1    1    1      S    16  --   1.36652839E+02  1.64255517E+01 -1.07920833E+00  6.25234844E+00
  2    2    2      S    16  --   1.56445892E+02  1.56912204E+01 -7.72272707E-01  6.16651947E+00
  3    3    3      S    16  --   1.34881567E+02  1.60371923E+01 -9.77900994E-01  6.21626620E+00
  4    4    4      S    16  --   1.36834195E+02  1.58304493E+01 -1.06645708E+00  6.25282759E+00
  5    5    5      S    16  --   1.31562830E+02  1.65724695E+01 -1.34442391E+00  6.28580215E+00
  6    6    6      S    16  --   1.19221932E+02  1.57498084E+01 -1.34235421E+00  6.20903736E+00
  7    7    7      S    16  --   1.34496056E+02  1.57784853E+01 -9.68969749E-01  6.21471234E+00
  8    8    8      S    16  --   1.35965674E+02  1.58886238E+01 -9.26608238E-01  6.21128106E+00
  9    9    9      S    16  --   1.21057967E+02  1.56893658E+01 -1.17826193E+00  6.17055775E+00
  10   10   10     S    16  --   1.20972266E+02  1.60243256E+01 -1.18925995E+00  6.17011785E+00
  11   11   11     S    16  --   1.55969806E+02  1.60589320E+01 -7.48857940E-01  6.29096960E+00
  12   12   12     S    16  --   1.35900370E+02  1.62830598E+01 -9.35792994E-01  6.21183025E+00
  13   13   13     S    16  --   1.56007606E+02  1.57478136E+01 -7.33827088E-01  6.28936267E+00
  14   14   14     S    16  --   1.19578899E+02  1.59002798E+01 -1.34823360E+00  6.20922104E+00
  15   15   15     S    16  --   1.58580236E+02  1.57146500E+01 -7.78249414E-01  6.17041898E+00
  16   16   16     S    16  --   1.30814282E+02  1.60767115E+01 -1.33343739E+00  6.28528910E+00
  17   17   17     S    16  --   1.37248759E+02  1.57153347E+01 -1.06012804E+00  6.25280413E+00
  18   18   18     S    16  --   1.57057261E+02  1.64514949E+01 -7.91680609E-01  6.16782321E+00
  19   19   19     S    16  --   1.34919860E+02  1.63361272E+01 -9.80692182E-01  6.21357067E+00
  20   20   20     S    16  --   1.36689051E+02  1.59053583E+01 -1.06463973E+00  6.25251921E+00
  21   21   21     S    16  --   1.30501139E+02  1.58117349E+01 -1.32891225E+00  6.28464887E+00
  22   22   22     S    16  --   1.19501037E+02  1.56643685E+01 -1.33744389E+00  6.20827069E+00
  23   23   23     S    16  --   1.34821303E+02  1.60309983E+01 -9.77888920E-01  6.21529983E+00
  24   24   24     S    16  --   1.35976341E+02  1.58381522E+01 -9.29048418E-01  6.21204347E+00
  25   25   25     S    16  --   1.20809950E+02  1.60584988E+01 -1.19296835E+00  6.17009646E+00
  26   26   26     S    16  --   1.21071045E+02  1.59447469E+01 -1.19070476E+00  6.17062812E+00
  27   27   27     S    16  --   1.55666773E+02  1.60450777E+01 -7.45497671E-01  6.29084737E+00
  28   28   28     S    16  --   1.35858009E+02  1.60273597E+01 -9.32165791E-01  6.21116099E+00
  29   29   29     S    16  --   1.55448849E+02  1.59540131E+01 -7.48983989E-01  6.29260705E+00
  30   30   30     S    16  --   1.19447627E+02  1.59247875E+01 -1.34705255E+00  6.20872592E+00
  31   31   31     S    16  --   1.56230397E+02  1.58959487E+01 -7.75670741E-01  6.16663521E+00
  32   32   32     S    16  --   1.30392296E+02  1.58479791E+01 -1.32601921E+00  6.28482581E+00
  33   33   33     Sn   50  --   1.88458374E+02  4.74406630E+01  1.01997480E+00  1.36372868E+01
  34   34   34     Sn   50  --   1.53707242E+02  4.83768022E+01  1.26407443E+00  1.36391327E+01
  35   35   35     Sn   50  --   1.86250668E+02  4.77976708E+01  1.02284897E+00  1.36376708E+01
  36   36   36     Sn   50  --   1.53706004E+02  4.83019091E+01  1.26829052E+00  1.36383446E+01
  37   37   37     Sn   50  --   1.85864570E+02  4.74546639E+01  1.03285998E+00  1.36366943E+01
  38   38   38     Sn   50  --   1.53642577E+02  4.79578801E+01  1.26062207E+00  1.36386039E+01
  39   39   39     Sn   50  --   1.87038718E+02  4.91054911E+01  1.04072581E+00  1.36367615E+01
  40   40   40     Sn   50  --   1.53589387E+02  4.80488545E+01  1.26141585E+00  1.36389928E+01
  41   41   41     Gd   64  --   1.93047966E+02  6.08070002E+01  2.44691381E+00  1.76942989E+01
  42   42   42     Gd   64  --   1.92153556E+02  6.33570654E+01  2.43341927E+00  1.76963300E+01
  43   43   43     Gd   64  --   1.98290443E+02  6.04601367E+01  2.43728393E+00  1.76747437E+01
  44   44   44     Gd   64  --   1.98674768E+02  5.99708974E+01  2.44300532E+00  1.76743496E+01
  45   45   45     Gd   64  --   1.92220288E+02  6.18375701E+01  2.43916532E+00  1.76968200E+01
  46   46   46     Gd   64  --   1.92233839E+02  6.31783036E+01  2.43249316E+00  1.76960266E+01
  47   47   47     Gd   64  --   1.98066475E+02  6.16157909E+01  2.43215342E+00  1.76743967E+01
  48   48   48     Gd   64  --   1.98045903E+02  6.09165273E+01  2.43009418E+00  1.76748541E+01
  49   49   49     Tl   81  --   2.37695843E+02  7.46382849E+01  6.24414050E-01  1.47710574E+01
  50   50   50     Tl   81  --   2.37627742E+02  8.15394332E+01  6.23048633E-01  1.47683141E+01
  51   51   51     Tl   81  --   2.40216520E+02  7.34944984E+01  5.76778575E-01  1.47809969E+01
  52   52   52     Tl   81  --   2.43346515E+02  7.57101127E+01  5.68630884E-01  1.47805810E+01
  53   53   53     Tl   81  --   2.36190427E+02  7.68597827E+01  6.22563118E-01  1.47706446E+01
  54   54   54     Tl   81  --   2.36894446E+02  7.56925403E+01  6.24717438E-01  1.47713795E+01
  55   55   55     Tl   81  --   2.43178188E+02  7.95567740E+01  5.70160179E-01  1.47812590E+01
  56   56   56     Tl   81  --   2.40821367E+02  7.67169201E+01  5.77958912E-01  1.47813926E+01
------------------------------------------------------------------------------------------------
  Sum                            9.20754394E+03  2.00175649E+03  1.58014268E-10  5.68000001E+02
```

critic2 took 24.1 s, reading the grids included, with 16 threads (AMD EPYC).

| Element | Valence | Mean N | Hirshfeld charge (e) | Bader charge (e) |
| --- | --- | --- | --- | --- |
| Gd | 18 | 17.685 | +0.315 | +1.936 |
| Tl | 15 | 14.776 | +0.224 | +0.612 |
| Sn | 14 | 13.638 | +0.362 | +1.613 |
| S | 6 | 6.225 | -0.225 | -1.040 |

The nominal charges are oxidation states that were assumed with the composition, and not calculated, so they need not be this structure's. Against them the mean Bader charges are Gd +1.94 for +3 (65%), Tl +0.61 for +1 (61%), Sn +1.61 for +4 (40%) and S -1.04 for -2 (52%).

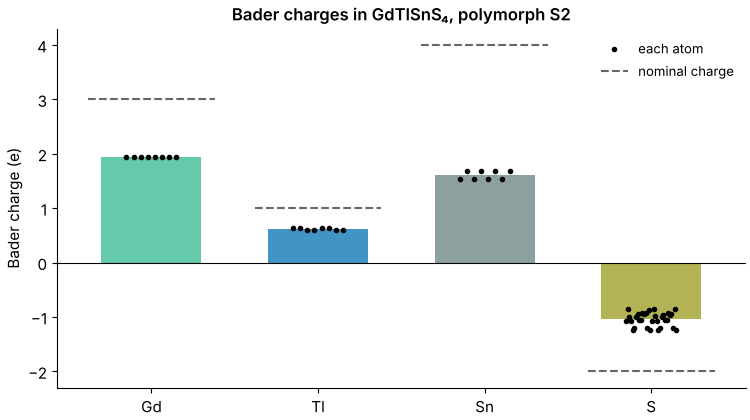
The Bader charge of each atom (dots) and each element's mean (bars), with the assumed nominal charges (dashed).

Neighbours are pairs with no third atom in the sphere that they span, and within 1.2 times either atom's nearest distance, with each distance scaled by the two covalent radii. A contact with under a fifth of the density of the densest one between the same elements is left out, as is one whose line dips twice. Along each pair's straight line the density of all electrons was interpolated, and its least value found. That lies close to the bond critical point of an unbent bond. It is low where closed shells touch, and higher where electrons are shared. Its place divides the distance into two radii.

| Pair | Distance (Å) | In the cell | Least density (e/Å³) | First radius (Å) | Second radius (Å) |
| --- | --- | --- | --- | --- | --- |
| Sn1–S13 | 2.370 | 1 | 0.614 | 1.14 | 1.23 |
| Sn3–S11 | 2.373 | 1 | 0.610 | 1.14 | 1.23 |
| Sn7–S27 | 2.375 | 1 | 0.608 | 1.14 | 1.24 |
| Sn5–S29 | 2.377 | 1 | 0.607 | 1.14 | 1.24 |
| Sn1–S3 | 2.385 | 1 | 0.602 | 1.14 | 1.24 |
| Sn3–S7 | 2.386 | 1 | 0.601 | 1.15 | 1.24 |
| Sn5–S19 | 2.387 | 1 | 0.601 | 1.15 | 1.24 |
| Sn7–S23 | 2.388 | 1 | 0.599 | 1.15 | 1.24 |
| Sn5–S31 | 2.450 | 1 | 0.536 | 1.18 | 1.27 |
| Sn3–S2 | 2.451 | 2 | 0.535 | 1.18 | 1.27 |
| Sn5–S31 | 2.451 | 1 | 0.536 | 1.18 | 1.27 |
| Sn7–S18 | 2.452 | 2 | 0.534 | 1.18 | 1.28 |
| Sn1–S15 | 2.453 | 1 | 0.533 | 1.18 | 1.28 |
| Sn1–S15 | 2.454 | 1 | 0.533 | 1.18 | 1.28 |
| Sn6–S17 | 2.495 | 1 | 0.502 | 1.20 | 1.30 |
| Sn8–S20 | 2.496 | 1 | 0.500 | 1.20 | 1.30 |
| Sn4–S4 | 2.499 | 1 | 0.498 | 1.17 | 1.32 |
| Sn2–S1 | 2.500 | 1 | 0.496 | 1.17 | 1.33 |
| Sn2–S8 | 2.558 | 2 | 0.450 | 1.20 | 1.36 |
| Sn4–S12 | 2.558 | 1 | 0.449 | 1.20 | 1.36 |
| Sn4–S12 | 2.559 | 1 | 0.449 | 1.20 | 1.36 |
| Sn8–S28 | 2.561 | 1 | 0.447 | 1.20 | 1.36 |
| Sn8–S28 | 2.562 | 1 | 0.446 | 1.20 | 1.36 |
| Sn6–S24 | 2.563 | 2 | 0.445 | 1.20 | 1.36 |
| Sn8–S22 | 2.575 | 1 | 0.428 | 1.21 | 1.36 |
| Sn4–S10 | 2.578 | 1 | 0.427 | 1.21 | 1.37 |
| Sn2–S9 | 2.579 | 2 | 0.426 | 1.21 | 1.37 |
| Sn4–S10 | 2.579 | 1 | 0.427 | 1.21 | 1.37 |
| Sn6–S25 | 2.579 | 2 | 0.426 | 1.21 | 1.37 |
| Sn6–S30 | 2.579 | 1 | 0.425 | 1.21 | 1.37 |
| Sn2–S14 | 2.581 | 1 | 0.424 | 1.21 | 1.37 |
| Sn8–S26 | 2.581 | 2 | 0.425 | 1.21 | 1.37 |
| Sn4–S6 | 2.583 | 1 | 0.422 | 1.21 | 1.37 |
| Gd1–S5 | 2.784 | 1 | 0.289 | 1.36 | 1.42 |
| Gd2–S16 | 2.784 | 1 | 0.289 | 1.36 | 1.42 |
| Gd1–S5 | 2.785 | 1 | 0.289 | 1.36 | 1.42 |
| Gd2–S16 | 2.786 | 1 | 0.288 | 1.37 | 1.42 |
| Gd6–S32 | 2.786 | 1 | 0.288 | 1.37 | 1.42 |
| Gd5–S21 | 2.788 | 2 | 0.287 | 1.37 | 1.42 |
| Gd6–S32 | 2.788 | 1 | 0.287 | 1.37 | 1.42 |
| Gd7–S32 | 2.802 | 1 | 0.279 | 1.37 | 1.43 |
| Gd3–S16 | 2.803 | 2 | 0.278 | 1.37 | 1.43 |
| Gd7–S32 | 2.803 | 1 | 0.279 | 1.37 | 1.43 |
| Gd4–S5 | 2.804 | 2 | 0.278 | 1.37 | 1.43 |
| Gd8–S21 | 2.807 | 1 | 0.276 | 1.38 | 1.43 |
| Gd8–S21 | 2.808 | 1 | 0.276 | 1.38 | 1.43 |
| Gd4–S1 | 2.815 | 1 | 0.281 | 1.35 | 1.46 |
| Gd3–S4 | 2.816 | 1 | 0.281 | 1.35 | 1.46 |
| Gd4–S1 | 2.816 | 1 | 0.280 | 1.35 | 1.46 |
| Gd3–S4 | 2.817 | 1 | 0.280 | 1.35 | 1.46 |
| Gd7–S20 | 2.818 | 1 | 0.280 | 1.35 | 1.47 |
| Gd7–S20 | 2.820 | 1 | 0.279 | 1.35 | 1.47 |
| Gd8–S17 | 2.820 | 2 | 0.279 | 1.35 | 1.47 |
| Gd8–S6 | 2.867 | 2 | 0.243 | 1.38 | 1.49 |
| Gd3–S30 | 2.872 | 1 | 0.240 | 1.38 | 1.49 |
| Gd2–S6 | 2.873 | 1 | 0.239 | 1.38 | 1.49 |
| Gd3–S30 | 2.873 | 1 | 0.240 | 1.38 | 1.49 |
| Gd4–S22 | 2.873 | 1 | 0.240 | 1.38 | 1.49 |
| Gd2–S6 | 2.874 | 1 | 0.239 | 1.38 | 1.49 |
| Gd4–S22 | 2.874 | 1 | 0.240 | 1.38 | 1.49 |
| Gd7–S14 | 2.874 | 1 | 0.239 | 1.38 | 1.49 |
| Gd7–S14 | 2.875 | 1 | 0.239 | 1.38 | 1.50 |
| Gd1–S14 | 2.877 | 1 | 0.237 | 1.38 | 1.50 |
| Gd1–S14 | 2.878 | 1 | 0.237 | 1.38 | 1.50 |
| Gd5–S30 | 2.881 | 2 | 0.235 | 1.38 | 1.50 |
| Gd6–S22 | 2.883 | 1 | 0.234 | 1.38 | 1.50 |
| Gd6–S22 | 2.884 | 1 | 0.234 | 1.38 | 1.50 |
| Gd6–S23 | 2.890 | 1 | 0.238 | 1.39 | 1.50 |
| Gd1–S3 | 2.892 | 1 | 0.236 | 1.39 | 1.50 |
| Gd2–S7 | 2.892 | 1 | 0.236 | 1.39 | 1.50 |
| Gd1–S3 | 2.893 | 1 | 0.236 | 1.39 | 1.50 |
| Gd6–S23 | 2.894 | 1 | 0.236 | 1.39 | 1.50 |
| Gd2–S7 | 2.895 | 1 | 0.235 | 1.39 | 1.51 |
| Gd5–S19 | 2.895 | 1 | 0.235 | 1.39 | 1.51 |
| Gd5–S10 | 2.897 | 1 | 0.224 | 1.39 | 1.51 |
| Gd5–S19 | 2.898 | 1 | 0.234 | 1.39 | 1.51 |
| Gd6–S9 | 2.899 | 1 | 0.223 | 1.39 | 1.51 |
| Gd2–S25 | 2.908 | 1 | 0.218 | 1.40 | 1.51 |
| Gd1–S26 | 2.917 | 1 | 0.214 | 1.40 | 1.52 |
| Gd5–S24 | 2.979 | 1 | 0.204 | 1.43 | 1.55 |
| Gd6–S28 | 2.987 | 1 | 0.200 | 1.43 | 1.55 |
| Gd2–S12 | 2.991 | 1 | 0.199 | 1.44 | 1.56 |
| Gd1–S8 | 3.003 | 1 | 0.194 | 1.44 | 1.56 |
| Gd4–S26 | 3.020 | 1 | 0.180 | 1.45 | 1.57 |
| Gd3–S25 | 3.023 | 1 | 0.179 | 1.45 | 1.57 |
| Gd8–S10 | 3.036 | 1 | 0.174 | 1.46 | 1.58 |
| Gd7–S9 | 3.037 | 1 | 0.174 | 1.46 | 1.58 |
| Gd8–S25 | 3.245 | 1 | 0.110 | 1.53 | 1.72 |
| Gd7–S26 | 3.246 | 1 | 0.110 | 1.53 | 1.72 |
| Gd3–S10 | 3.265 | 1 | 0.106 | 1.53 | 1.73 |
| Gd4–S9 | 3.268 | 1 | 0.105 | 1.54 | 1.73 |
| Tl6–S24 | 3.054 | 1 | 0.177 | 1.50 | 1.56 |
| Tl5–S28 | 3.055 | 1 | 0.177 | 1.50 | 1.56 |
| Tl3–S13 | 3.066 | 1 | 0.179 | 1.50 | 1.56 |
| Tl4–S11 | 3.066 | 1 | 0.179 | 1.50 | 1.56 |
| Tl7–S29 | 3.066 | 1 | 0.180 | 1.50 | 1.56 |
| Tl3–S13 | 3.067 | 1 | 0.179 | 1.50 | 1.56 |
| Tl4–S11 | 3.067 | 1 | 0.179 | 1.50 | 1.56 |
| Tl7–S29 | 3.067 | 1 | 0.179 | 1.50 | 1.56 |
| Tl8–S27 | 3.070 | 1 | 0.178 | 1.50 | 1.57 |
| Tl8–S27 | 3.075 | 1 | 0.176 | 1.51 | 1.57 |
| Tl1–S12 | 3.087 | 1 | 0.167 | 1.51 | 1.57 |
| Tl2–S8 | 3.087 | 1 | 0.167 | 1.51 | 1.57 |
| Tl2–S1 | 3.150 | 1 | 0.146 | 1.54 | 1.61 |
| Tl2–S1 | 3.155 | 1 | 0.145 | 1.55 | 1.61 |
| Tl5–S20 | 3.160 | 1 | 0.144 | 1.55 | 1.61 |
| Tl1–S4 | 3.166 | 2 | 0.142 | 1.55 | 1.61 |
| Tl5–S20 | 3.178 | 1 | 0.139 | 1.56 | 1.62 |
| Tl5–S18 | 3.184 | 1 | 0.129 | 1.59 | 1.59 |
| Tl6–S31 | 3.184 | 1 | 0.129 | 1.59 | 1.59 |
| Tl1–S2 | 3.185 | 1 | 0.129 | 1.59 | 1.59 |
| Tl6–S17 | 3.185 | 1 | 0.137 | 1.56 | 1.62 |
| Tl6–S17 | 3.187 | 1 | 0.137 | 1.56 | 1.63 |
| Tl6–S27 | 3.200 | 1 | 0.132 | 1.60 | 1.60 |
| Tl2–S15 | 3.205 | 1 | 0.124 | 1.60 | 1.60 |
| Tl6–S27 | 3.209 | 1 | 0.130 | 1.60 | 1.60 |
| Tl5–S29 | 3.211 | 1 | 0.129 | 1.61 | 1.61 |
| Tl1–S13 | 3.225 | 1 | 0.126 | 1.61 | 1.61 |
| Tl1–S13 | 3.226 | 1 | 0.126 | 1.61 | 1.61 |
| Tl5–S29 | 3.226 | 1 | 0.125 | 1.61 | 1.61 |
| Tl2–S11 | 3.240 | 1 | 0.122 | 1.62 | 1.62 |
| Tl2–S11 | 3.247 | 1 | 0.121 | 1.62 | 1.62 |
| Tl8–S31 | 3.330 | 1 | 0.109 | 1.63 | 1.70 |
| Tl8–S23 | 3.339 | 1 | 0.104 | 1.64 | 1.70 |
| Tl4–S7 | 3.340 | 1 | 0.104 | 1.64 | 1.70 |
| Tl7–S19 | 3.340 | 2 | 0.104 | 1.64 | 1.70 |
| Tl3–S2 | 3.342 | 1 | 0.107 | 1.64 | 1.70 |
| Tl4–S15 | 3.348 | 1 | 0.106 | 1.64 | 1.71 |
| Tl4–S7 | 3.352 | 1 | 0.102 | 1.64 | 1.71 |
| Tl8–S23 | 3.358 | 1 | 0.101 | 1.65 | 1.71 |
| Tl3–S3 | 3.361 | 1 | 0.100 | 1.65 | 1.71 |
| Tl7–S18 | 3.362 | 1 | 0.103 | 1.65 | 1.71 |
| Tl3–S3 | 3.379 | 1 | 0.097 | 1.66 | 1.72 |
| Tl3–S8 | 3.672 | 1 | 0.058 | 1.84 | 1.84 |
| Gd1–Gd1 | 3.810 | 1 | 0.072 | 1.91 | 1.91 |
| Gd2–Gd2 | 3.810 | 1 | 0.072 | 1.91 | 1.91 |
| Gd3–Gd3 | 3.810 | 1 | 0.075 | 1.91 | 1.91 |
| Gd4–Gd4 | 3.810 | 1 | 0.075 | 1.91 | 1.91 |
| Gd5–Gd5 | 3.810 | 1 | 0.072 | 1.91 | 1.91 |
| Gd6–Gd6 | 3.810 | 1 | 0.072 | 1.91 | 1.91 |
| Gd7–Gd7 | 3.810 | 1 | 0.075 | 1.91 | 1.91 |
| Gd8–Gd8 | 3.810 | 1 | 0.075 | 1.91 | 1.91 |
| Gd1–Gd4 | 3.941 | 1 | 0.074 | 2.01 | 1.93 |
| Gd2–Gd3 | 3.942 | 1 | 0.074 | 2.01 | 1.93 |
| Gd6–Gd7 | 3.942 | 1 | 0.074 | 2.01 | 1.93 |
| Gd5–Gd8 | 3.947 | 1 | 0.074 | 2.01 | 1.93 |
| Tl4–Sn3 | 3.872 | 1 | 0.067 | 1.86 | 2.01 |
| Tl7–Sn5 | 3.874 | 1 | 0.067 | 1.86 | 2.01 |
| Tl7–Sn5 | 3.875 | 1 | 0.066 | 1.86 | 2.02 |
| Tl8–Sn7 | 3.877 | 1 | 0.066 | 1.86 | 2.02 |
| Tl4–Sn3 | 3.878 | 1 | 0.066 | 1.86 | 2.02 |
| Tl2–Tl3 | 3.672 | 1 | 0.066 | 1.80 | 1.87 |
| Tl1–Tl4 | 3.696 | 1 | 0.064 | 1.81 | 1.88 |
| Tl5–Tl8 | 3.712 | 1 | 0.061 | 1.82 | 1.89 |
| Tl6–Tl7 | 3.724 | 1 | 0.060 | 1.82 | 1.90 |
| Tl1–Tl1 | 3.810 | 1 | 0.049 | 1.91 | 1.91 |
| Tl2–Tl2 | 3.810 | 1 | 0.049 | 1.91 | 1.91 |
| Tl3–Tl3 | 3.810 | 1 | 0.050 | 1.91 | 1.91 |
| Tl4–Tl4 | 3.810 | 1 | 0.050 | 1.91 | 1.91 |
| Tl5–Tl5 | 3.810 | 1 | 0.049 | 1.91 | 1.91 |
| Tl6–Tl6 | 3.810 | 1 | 0.049 | 1.91 | 1.91 |
| Tl7–Tl7 | 3.810 | 1 | 0.050 | 1.91 | 1.91 |
| Tl8–Tl8 | 3.810 | 1 | 0.050 | 1.91 | 1.91 |

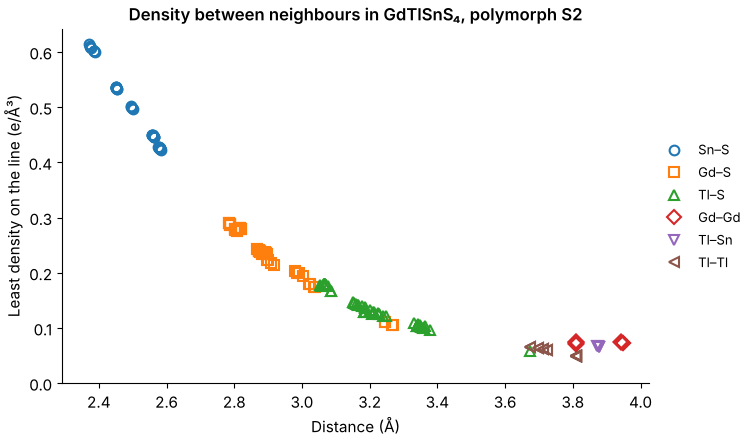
The least electron density on the straight line between each pair of neighbours, against their distance.

This is the density in e/Å³ along the densest contact of each pair of elements, against the share of the way from the first atom to the second.

| Share | Sn–S, 2.37 Å | Gd–S, 2.78 Å | Tl–S, 3.07 Å | Gd–Gd, 3.81 Å | Tl–Sn, 3.87 Å | Tl–Tl, 3.67 Å |
| --- | --- | --- | --- | --- | --- | --- |
| 0.15 | 26.7 | 22.9 | 17.2 | 6.31 | 8.35 | 9.99 |
| 0.20 | 14.9 | 6.9 | 6.84 | 2.39 | 2.52 | 3.21 |
| 0.25 | 6.42 | 3.31 | 2.64 | 0.888 | 0.854 | 1.14 |
| 0.30 | 2.68 | 1.68 | 1.1 | 0.329 | 0.343 | 0.472 |
| 0.35 | 1.27 | 0.838 | 0.519 | 0.145 | 0.163 | 0.223 |
| 0.40 | 0.783 | 0.46 | 0.287 | 0.0918 | 0.0942 | 0.119 |
| 0.45 | 0.632 | 0.313 | 0.197 | 0.0774 | 0.07 | 0.0762 |
| 0.50 | 0.619 | 0.292 | 0.181 | 0.0748 | 0.0676 | 0.0661 |
| 0.55 | 0.68 | 0.345 | 0.214 | 0.0774 | 0.0794 | 0.0823 |
| 0.60 | 0.796 | 0.461 | 0.299 | 0.0918 | 0.107 | 0.131 |
| 0.65 | 0.952 | 0.643 | 0.45 | 0.145 | 0.158 | 0.241 |
| 0.70 | 1.13 | 0.888 | 0.688 | 0.329 | 0.266 | 0.494 |
| 0.75 | 1.34 | 1.17 | 0.998 | 0.886 | 0.562 | 1.15 |
| 0.80 | 2.13 | 1.49 | 1.33 | 2.39 | 1.71 | 3.21 |
| 0.85 | 7.77 | 3.56 | 2.4 | 6.31 | 7 | 9.98 |

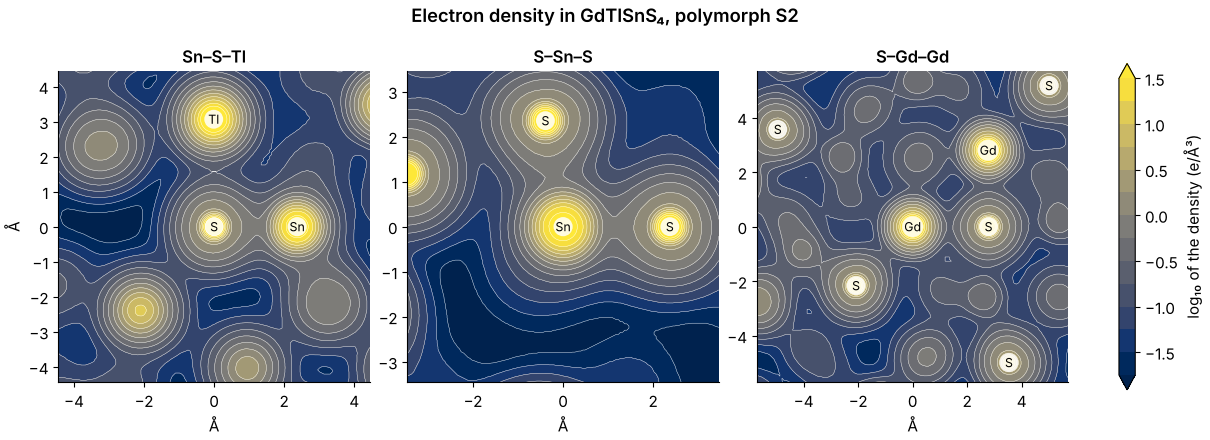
The density of all electrons in planes through Sn–S–Tl, S–Sn–S and S–Gd–Gd, with contours a quarter of a decade apart. Atoms within 0.35 Å of a plane are labelled.

The electron localisation function, ELF, is near 1 where electrons pair, 0.5 in a uniform gas, and near 0 between closed shells. It was found from the smooth valence orbitals, as the mean of the two spins', on a grid of 24×70×192 points, so it is only qualitative near a nucleus, and means nothing inside the cores. These are its values along the same lines.

| Share | Sn–S | Gd–S | Tl–S | Gd–Gd | Tl–Sn | Tl–Tl |
| --- | --- | --- | --- | --- | --- | --- |
| 0.25 | 0.10 | 0.80 | 0.23 | 0.61 | 0.37 | 0.38 |
| 0.30 | 0.21 | 0.73 | 0.34 | 0.25 | 0.33 | 0.41 |
| 0.35 | 0.30 | 0.54 | 0.33 | 0.06 | 0.20 | 0.35 |
| 0.40 | 0.35 | 0.27 | 0.22 | 0.04 | 0.10 | 0.23 |
| 0.45 | 0.42 | 0.15 | 0.15 | 0.05 | 0.06 | 0.10 |
| 0.50 | 0.56 | 0.25 | 0.20 | 0.06 | 0.07 | 0.07 |
| 0.55 | 0.72 | 0.53 | 0.42 | 0.05 | 0.10 | 0.16 |
| 0.60 | 0.79 | 0.76 | 0.69 | 0.04 | 0.15 | 0.34 |
| 0.65 | 0.80 | 0.85 | 0.83 | 0.06 | 0.20 | 0.42 |
| 0.70 | 0.77 | 0.86 | 0.88 | 0.26 | 0.22 | 0.45 |
| 0.75 | 0.68 | 0.84 | 0.88 | 0.60 | 0.29 | 0.40 |

| Pair | Mean ELF where the density is least |
| --- | --- |
| Sn–S | 0.46 |
| Gd–S | 0.17 |
| Tl–S | 0.12 |
| Gd–Gd | 0.06 |
| Tl–Sn | 0.06 |
| Tl–Tl | 0.05 |

Its maxima above 0.6 that lie over 0.45 Å from every nucleus mark bonding pairs, lone pairs, or the closed outer shell of an anion or a cation. One this close to a heavy atom can lie inside its core. In a void with almost no density the function is unreliable. Those over 0.5 Å beyond the nearest atom's covalent radius aren't listed. This is the highest beside each site.

| Nearest site | ELF | Fractional position | Distance (Å) | Next nearest | Its distance (Å) |
| --- | --- | --- | --- | --- | --- |
| S18 | 0.93 | 0.000 0.214 0.156 | 0.86 | Sn7 | 2.82 |
| S31 | 0.93 | 0.000 0.714 0.344 | 0.84 | Sn5 | 2.78 |
| S15 | 0.93 | 0.000 0.700 0.844 | 0.88 | Sn1 | 2.79 |
| S2 | 0.93 | 0.000 0.214 0.656 | 0.89 | Tl1 | 2.80 |
| S3 | 0.92 | 0.500 0.314 0.844 | 0.86 | Sn1 | 2.74 |
| S7 | 0.92 | 0.500 0.814 0.656 | 0.88 | Tl4 | 2.75 |
| S23 | 0.92 | 0.500 0.814 0.156 | 0.88 | Tl8 | 2.78 |
| S19 | 0.92 | 0.500 0.329 0.344 | 0.78 | Sn5 | 2.70 |
| S12 | 0.92 | 0.000 0.657 0.630 | 0.85 | Tl1 | 2.47 |
| S24 | 0.92 | 0.000 0.157 0.370 | 0.86 | Tl6 | 2.41 |
| S28 | 0.92 | 0.000 0.657 0.130 | 0.83 | Tl5 | 2.45 |
| S8 | 0.92 | 0.000 0.157 0.870 | 0.85 | Tl2 | 2.51 |
| S10 | 0.90 | 0.000 0.500 0.484 | 0.85 | Gd5 | 2.05 |
| S9 | 0.90 | 0.000 0.000 0.016 | 0.82 | Gd6 | 2.08 |
| S26 | 0.90 | 0.000 0.486 0.990 | 0.82 | Gd1 | 2.15 |
| S25 | 0.90 | 0.000 0.000 0.516 | 0.85 | Gd2 | 2.06 |
| S1 | 0.90 | 0.708 0.857 0.917 | 0.87 | Gd4 | 2.04 |
| S4 | 0.90 | 0.708 0.357 0.583 | 0.88 | Gd3 | 2.01 |
| S17 | 0.90 | 0.708 0.857 0.417 | 0.89 | Gd8 | 2.01 |
| S20 | 0.90 | 0.708 0.357 0.083 | 0.89 | Gd7 | 2.00 |
| S11 | 0.90 | 0.417 0.986 0.771 | 0.82 | Tl2 | 2.60 |
| S13 | 0.90 | 0.625 0.471 0.729 | 0.83 | Tl1 | 2.49 |
| S29 | 0.90 | 0.417 0.500 0.229 | 0.85 | Tl5 | 2.58 |
| S27 | 0.90 | 0.625 0.986 0.271 | 0.83 | Tl6 | 2.49 |
| S32 | 0.90 | 0.500 0.129 0.104 | 0.93 | Sn7 | 2.80 |
| S5 | 0.89 | 0.500 0.629 0.901 | 0.81 | S1 | 2.94 |
| S21 | 0.89 | 0.500 0.629 0.396 | 0.94 | Sn5 | 2.75 |
| S16 | 0.89 | 0.500 0.114 0.604 | 0.92 | Sn3 | 2.76 |
| S22 | 0.89 | 0.667 0.800 0.005 | 0.86 | Gd4 | 2.03 |
| S30 | 0.89 | 0.667 0.300 0.495 | 0.84 | Gd3 | 2.05 |
| S14 | 0.89 | 0.667 0.300 0.995 | 0.84 | Gd7 | 2.05 |
| S6 | 0.89 | 0.667 0.800 0.505 | 0.84 | Gd8 | 2.04 |
| Gd8 | 0.82 | 0.000 0.757 0.438 | 0.64 | S21 | 2.55 |
| Gd3 | 0.82 | 0.000 0.257 0.562 | 0.63 | S4 | 2.56 |
| Gd4 | 0.82 | 0.000 0.757 0.938 | 0.65 | S1 | 2.54 |
| Gd7 | 0.82 | 0.042 0.257 0.062 | 0.63 | S32 | 2.49 |
| Gd1 | 0.82 | 0.125 0.386 0.927 | 0.63 | S14 | 2.36 |
| Gd2 | 0.82 | 0.125 0.886 0.573 | 0.64 | S6 | 2.35 |
| Gd6 | 0.82 | 0.125 0.886 0.073 | 0.64 | S22 | 2.34 |
| Gd5 | 0.82 | 0.125 0.386 0.427 | 0.65 | S30 | 2.35 |

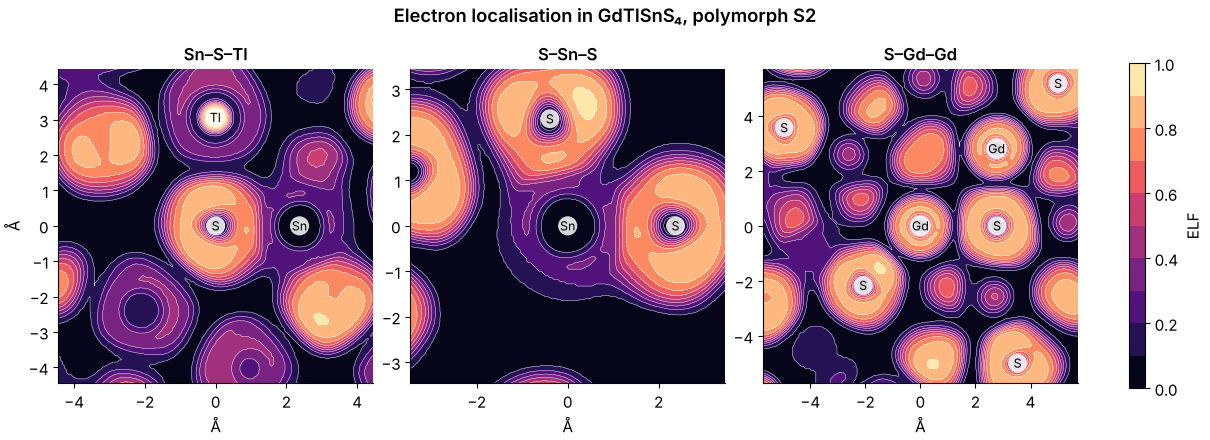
The electron localisation function of the valence electrons in planes through Sn–S–Tl, S–Sn–S and S–Gd–Gd. Atoms within 0.35 Å of a plane are labelled, and values inside their cores mean nothing. Any specks or ragged edges where the density is low are numerical noise.

VASP averages an electron's electrostatic energy in the smooth density over a small sphere round each nucleus. Between atoms of one element, a lower energy tends to bind the core electrons more tightly. It isn't a core level, which also feels exchange and correlation, and the true shape of the atom's own shells inside its sphere. So calculated core levels can split by more or less. These are VASP's values in eV, with the atoms in order of atomic number.

```
 average (electrostatic) potential at core
       1-139.3601       2-140.4807       3-139.7339       4-139.3512       5-138.9562
       6-139.6299       7-139.7659       8-139.5286       9-139.6309      10-139.6446
      11-139.5332      12-139.5310      13-139.5220      14-139.6152      15-140.4680
      16-138.9697      17-139.3256      18-140.4502      19-139.7639      20-139.3352
      21-138.9698      22-139.6198      23-139.7339      24-139.5222      25-139.6385
      26-139.6271      27-139.4948      28-139.5235      29-139.4872      30-139.6196
      31-140.4520      32-138.9602      33 -82.5056      34 -82.0344      35 -82.5194
      36 -82.0450      37 -82.4979      38 -82.0334      39 -82.4926      40 -82.0295
      41 -87.0239      42 -87.0250      43 -87.0358      44 -87.0347      45 -87.0216
      46 -87.0161      47 -87.0322      48 -87.0347      49 -54.1042      50 -54.1300
      51 -54.2123      52 -54.2430      53 -54.0872      54 -54.0760      55 -54.2028
      56 -54.1765
```

| Site | Energy at the core (eV) | Below the element's mean (eV) | Madelung potential of the Bader charges (V) | Of the nominal charges (V) |
| --- | --- | --- | --- | --- |
| Gd1 | -87.024 | 0.00 | -14.96 | -24.39 |
| Gd2 | -87.025 | 0.00 | -14.89 | -24.14 |
| Gd3 | -87.036 | +0.01 | -14.91 | -23.75 |
| Gd4 | -87.035 | +0.01 | -14.95 | -23.95 |
| Gd5 | -87.022 | -0.01 | -14.89 | -24.17 |
| Gd6 | -87.016 | -0.01 | -14.97 | -24.44 |
| Gd7 | -87.032 | 0.00 | -14.99 | -24.03 |
| Gd8 | -87.035 | +0.01 | -14.90 | -23.73 |
| Tl1 | -54.104 | -0.05 | -6.75 | -12.65 |
| Tl2 | -54.130 | -0.02 | -6.76 | -12.75 |
| Tl3 | -54.212 | +0.06 | -5.36 | -9.77 |
| Tl4 | -54.243 | +0.09 | -5.25 | -9.54 |
| Tl5 | -54.087 | -0.07 | -6.90 | -13.02 |
| Tl6 | -54.076 | -0.08 | -6.86 | -12.89 |
| Tl7 | -54.203 | +0.05 | -5.33 | -9.74 |
| Tl8 | -54.176 | +0.02 | -5.47 | -10.01 |
| Sn1 | -82.506 | +0.24 | -13.15 | -31.33 |
| Sn2 | -82.034 | -0.24 | -14.70 | -31.91 |
| Sn3 | -82.519 | +0.25 | -13.15 | -31.32 |
| Sn4 | -82.045 | -0.22 | -14.62 | -31.64 |
| Sn5 | -82.498 | +0.23 | -13.23 | -31.47 |
| Sn6 | -82.033 | -0.24 | -14.63 | -31.66 |
| Sn7 | -82.493 | +0.22 | -13.21 | -31.48 |
| Sn8 | -82.029 | -0.24 | -14.69 | -31.91 |
| S1 | -139.360 | -0.24 | +9.54 | +17.54 |
| S2 | -140.481 | +0.88 | +7.35 | +18.81 |
| S3 | -139.734 | +0.13 | +9.08 | +18.48 |
| S4 | -139.351 | -0.25 | +9.56 | +17.69 |
| S5 | -138.956 | -0.65 | +11.64 | +17.88 |
| S6 | -139.630 | +0.03 | +12.75 | +21.85 |
| S7 | -139.766 | +0.16 | +9.13 | +18.68 |
| S8 | -139.529 | -0.07 | +8.21 | +18.02 |
| S9 | -139.631 | +0.03 | +10.71 | +21.61 |
| S10 | -139.645 | +0.04 | +10.81 | +21.92 |
| S11 | -139.533 | -0.07 | +7.31 | +16.23 |
| S12 | -139.531 | -0.07 | +8.30 | +18.30 |
| S13 | -139.522 | -0.08 | +7.24 | +16.16 |
| S14 | -139.615 | +0.01 | +12.63 | +21.50 |
| S15 | -140.468 | +0.87 | +7.45 | +18.95 |
| S16 | -138.970 | -0.63 | +11.71 | +18.16 |
| S17 | -139.326 | -0.28 | +9.48 | +17.59 |
| S18 | -140.450 | +0.85 | +7.36 | +18.78 |
| S19 | -139.764 | +0.16 | +9.07 | +18.57 |
| S20 | -139.335 | -0.27 | +9.43 | +17.37 |
| S21 | -138.970 | -0.63 | +11.70 | +18.18 |
| S22 | -139.620 | +0.02 | +12.61 | +21.52 |
| S23 | -139.734 | +0.13 | +9.03 | +18.35 |
| S24 | -139.522 | -0.08 | +8.30 | +18.19 |
| S25 | -139.638 | +0.04 | +10.83 | +21.94 |
| S26 | -139.627 | +0.03 | +10.76 | +21.65 |
| S27 | -139.495 | -0.11 | +7.21 | +15.99 |
| S28 | -139.524 | -0.08 | +8.21 | +17.95 |
| S29 | -139.487 | -0.11 | +7.26 | +16.04 |
| S30 | -139.620 | +0.02 | +12.68 | +21.76 |
| S31 | -140.452 | +0.85 | +7.30 | +18.71 |
| S32 | -138.960 | -0.64 | +11.62 | +17.89 |

The Madelung potentials are Ewald sums over point charges at the other nuclei. A higher one binds electrons more tightly, but it leaves out the atom's own charge and the shapes of its neighbours, so it need not follow small shifts. Their energy, E = ½ Σ qV, is -6.84 eV per atom with the Bader charges and -25.75 with the nominal ones.

## Thermal expansion and heat capacity of polymorph S2

The phonons here are calculated in the learned interatomic potential that was used for the structure search.

A harmonic crystal doesn't expand. A real one does because its frequencies change with strain, so that straining it can lower the phonons' free energy at the cost of some elastic energy. Two routes are taken. The first expands to first order about the static structure, which gives every direction. The second finds the least of the free energy over several volumes, which also gives the bulk modulus against temperature, but it keeps the static shape of the cell at each volume. Neither includes the change of frequency that the phonons' own amplitudes bring.

### Polymorph S2

The structure (P1, 56 atoms) was taken from DFT and relaxed again in the learned potential, since phonons need a structure at rest in the forces that are used. Its volume went from 24.365 to 23.825 Å³ per atom, a change of −2.2%, and the furthest that an atom moved within the cell was 0.125 Å. The conventional cell is then a = 3.781, b = 11.137 and c = 31.687 Å, with α = 90.0°, β = 90.0° and γ = 90.0°.

The force constants come from moving each of the 56 atoms of the primitive cell by ±0.02 Å along three axes, in a supercell of 1680 atoms whose shortest repeat is 36.7 Å. On a mesh of 20×6×2 wave vectors, which avoids Γ, the frequencies reach 11.65 THz and average 5.31 THz. The lowest is 0.25 THz, so none is imaginary.

The mesh's modes are spread as follows, per atom of the crystal. Each mode is divided among the elements by their shares of its kinetic energy.

| Frequency (THz) | All | S | Sn | Gd | Tl |
| --- | --- | --- | --- | --- | --- |
| 0.00 to 0.39 | 0.0019 | 0.0004 | 0.0004 | 0.0004 | 0.0008 |
| 0.39 to 0.78 | 0.0488 | 0.0061 | 0.0058 | 0.0026 | 0.0343 |
| 0.78 to 1.16 | 0.1820 | 0.0096 | 0.0090 | 0.0059 | 0.1575 |
| 1.16 to 1.55 | 0.1924 | 0.0119 | 0.0173 | 0.0088 | 0.1543 |
| 1.55 to 1.94 | 0.0786 | 0.0097 | 0.0161 | 0.0172 | 0.0355 |
| 1.94 to 2.33 | 0.1259 | 0.0244 | 0.0495 | 0.0385 | 0.0135 |
| 2.33 to 2.72 | 0.2106 | 0.0404 | 0.0753 | 0.0749 | 0.0199 |
| 2.72 to 3.11 | 0.1707 | 0.0313 | 0.0459 | 0.0895 | 0.0039 |
| 3.11 to 3.49 | 0.1207 | 0.0579 | 0.0276 | 0.0334 | 0.0017 |
| 3.49 to 3.88 | 0.1070 | 0.0485 | 0.0215 | 0.0355 | 0.0016 |
| 3.88 to 4.27 | 0.1408 | 0.0692 | 0.0242 | 0.0453 | 0.0020 |
| 4.27 to 4.66 | 0.0999 | 0.0638 | 0.0169 | 0.0181 | 0.0010 |
| 4.66 to 5.05 | 0.0841 | 0.0549 | 0.0185 | 0.0098 | 0.0008 |
| 5.05 to 5.44 | 0.0708 | 0.0538 | 0.0039 | 0.0127 | 0.0004 |
| 5.44 to 5.82 | 0.0516 | 0.0436 | 0.0029 | 0.0048 | 0.0003 |
| 5.82 to 6.21 | 0.0836 | 0.0763 | 0.0031 | 0.0040 | 0.0003 |
| 6.21 to 6.60 | 0.1039 | 0.0948 | 0.0036 | 0.0053 | 0.0002 |
| 6.60 to 6.99 | 0.0902 | 0.0812 | 0.0032 | 0.0057 | 0.0001 |
| 6.99 to 7.38 | 0.1037 | 0.0965 | 0.0034 | 0.0037 | 0.0001 |
| 7.38 to 7.77 | 0.1055 | 0.0988 | 0.0030 | 0.0037 | 0.0000 |
| 7.77 to 8.15 | 0.1042 | 0.0974 | 0.0039 | 0.0028 | 0.0000 |
| 8.15 to 8.54 | 0.0896 | 0.0825 | 0.0053 | 0.0018 | 0.0000 |
| 8.54 to 8.93 | 0.1226 | 0.1136 | 0.0072 | 0.0018 | 0.0000 |
| 8.93 to 9.32 | 0.0714 | 0.0637 | 0.0068 | 0.0009 | 0.0000 |
| 9.32 to 9.71 | 0.1106 | 0.0975 | 0.0126 | 0.0004 | 0.0001 |
| 9.71 to 10.10 | 0.1311 | 0.1207 | 0.0097 | 0.0006 | 0.0000 |
| 10.10 to 10.48 | 0.0551 | 0.0489 | 0.0060 | 0.0002 | 0.0000 |
| 10.48 to 10.87 | 0.0506 | 0.0419 | 0.0086 | 0.0001 | 0.0000 |
| 10.87 to 11.26 | 0.0500 | 0.0410 | 0.0089 | 0.0001 | 0.0000 |
| 11.26 to 11.65 | 0.0423 | 0.0339 | 0.0083 | 0.0000 | 0.0000 |

#### Heat capacity and entropy

With x = hν/kT, a mode adds k·x²eˣ/(eˣ − 1)² to the heat capacity, k[x/(eˣ − 1) − ln(1 − e⁻ˣ)] to the entropy, and hν/2 + kT ln(1 − e⁻ˣ) to the free energy. These are averaged over the mesh, and given per atom. The mean square frequency is 38.04 THz², which corresponds to a Debye temperature of (h/k)·√(5⟨ν²⟩/3) = 382 K.

| T (K) | Free energy (meV) | Energy (meV) | Entropy (k) | Cv (k) | Cv (J/(g K)) |
| --- | --- | --- | --- | --- | --- |
| 0 | 32.92 | 32.92 | 0.0000 | 0.0000 | 0.0000 |
| 30 | 32.64 | 33.49 | 0.3274 | 0.5660 | 0.0541 |
| 40 | 32.28 | 34.08 | 0.5222 | 0.7964 | 0.0762 |
| 50 | 31.74 | 34.86 | 0.7229 | 1.0067 | 0.0963 |
| 75 | 29.65 | 37.53 | 1.2202 | 1.4612 | 0.1397 |
| 100 | 26.50 | 41.09 | 1.6923 | 1.8225 | 0.1743 |
| 125 | 22.38 | 45.32 | 2.1297 | 2.0949 | 0.2003 |
| 150 | 17.35 | 50.06 | 2.5303 | 2.2946 | 0.2194 |
| 200 | 4.90 | 60.55 | 3.2288 | 2.5485 | 0.2437 |
| 250 | −10.31 | 71.86 | 3.8143 | 2.6915 | 0.2574 |
| 300 | −27.84 | 83.66 | 4.3133 | 2.7776 | 0.2656 |
| 350 | −47.38 | 95.76 | 4.7459 | 2.8328 | 0.2709 |
| 400 | −68.67 | 108.05 | 5.1267 | 2.8700 | 0.2745 |
| 450 | −91.50 | 120.47 | 5.4663 | 2.8962 | 0.2770 |
| 500 | −115.72 | 132.99 | 5.7725 | 2.9152 | 0.2788 |
| 600 | −167.84 | 158.23 | 6.3065 | 2.9405 | 0.2812 |
| 700 | −224.19 | 183.65 | 6.7610 | 2.9561 | 0.2827 |
| 800 | −284.19 | 209.17 | 7.1564 | 2.9662 | 0.2837 |
| 900 | −347.40 | 234.76 | 7.5062 | 2.9732 | 0.2843 |
| 1000 | −413.45 | 260.40 | 7.8198 | 2.9783 | 0.2848 |

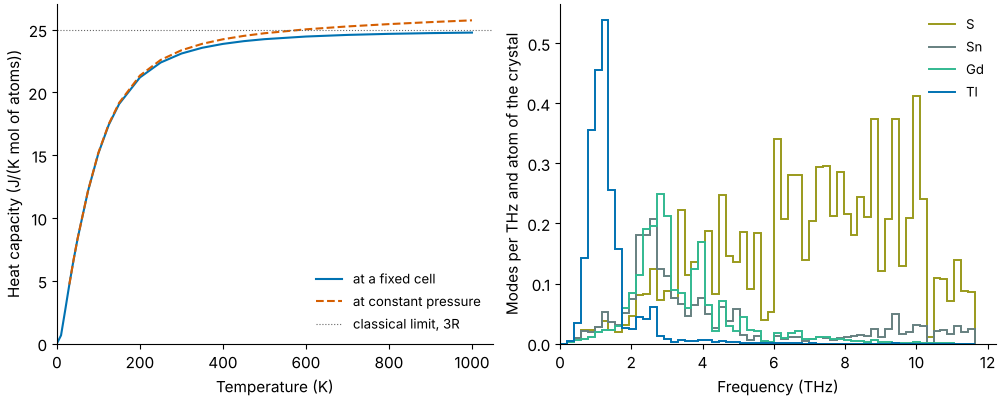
The lattice's heat capacity in S2 (left), and the density of the phonons from which it comes, divided among the elements by their shares of each mode's kinetic energy (right).

#### Stiffness

The cell was strained by ±0.6% in each of the six Voigt directions, with shears as engineering strains, and its atoms were relaxed each time. x, y and z are the Cartesian axes in which the conventional cell's unit vectors are a = (1.000, 0.000, 0.000), b = (0.000, 1.000, 0.000), c = (0.000, 0.000, 1.000). Stresses are in GPa, and positive in tension.

| Strain | xx | yy | zz | yz | xz | xy | Energy (meV/atom) | Largest shift (Å) |
| --- | --- | --- | --- | --- | --- | --- | --- | --- |
| +xx | 0.698 | 0.198 | 0.155 | 0.000 | 0.000 | 0.000 | 0.313 | 0.010 |
| −xx | −0.723 | −0.201 | −0.161 | 0.000 | 0.000 | 0.000 | 0.324 | 0.010 |
| +yy | 0.194 | 0.552 | 0.172 | 0.000 | 0.000 | 0.000 | 0.249 | 0.014 |
| −yy | −0.205 | −0.592 | −0.182 | 0.000 | 0.000 | 0.000 | 0.265 | 0.013 |
| +zz | 0.151 | 0.172 | 0.409 | 0.000 | 0.000 | 0.000 | 0.187 | 0.021 |
| −zz | −0.164 | −0.182 | −0.435 | 0.000 | 0.000 | 0.000 | 0.196 | 0.020 |
| +yz | −0.001 | −0.003 | 0.008 | 0.047 | 0.000 | 0.000 | 0.021 | 0.059 |
| −yz | −0.001 | −0.003 | 0.008 | −0.047 | 0.000 | 0.000 | 0.021 | 0.059 |
| +xz | 0.000 | −0.001 | −0.003 | 0.000 | 0.115 | 0.000 | 0.055 | 0.021 |
| −xz | 0.000 | −0.001 | −0.003 | 0.000 | −0.115 | 0.000 | 0.055 | 0.021 |
| +xy | −0.001 | −0.002 | −0.001 | 0.000 | 0.000 | 0.180 | 0.084 | 0.018 |
| −xy | −0.001 | −0.002 | −0.001 | 0.000 | 0.000 | −0.180 | 0.084 | 0.018 |

Each column of the stiffness is the difference between two such stresses over 0.012. So C₁₁ = (0.698 − (−0.723))/0.012 = 118.4 GPa. Making the matrix symmetric and giving it the relaxed structure's symmetry changes no entry by more than 0.1 GPa.

| C (GPa) | xx | yy | zz | yz | xz | xy |
| --- | --- | --- | --- | --- | --- | --- |
| xx | 118.4 | 33.3 | 26.3 | 0.0 | 0.0 | 0.0 |
| yy | 33.3 | 95.4 | 29.5 | 0.0 | 0.0 | 0.0 |
| zz | 26.3 | 29.5 | 70.3 | 0.0 | 0.0 | 0.0 |
| yz | 0.0 | 0.0 | 0.0 | 7.9 | 0.0 | 0.0 |
| xz | 0.0 | 0.0 | 0.0 | 0.0 | 19.1 | 0.0 |
| xy | 0.0 | 0.0 | 0.0 | 0.0 | 0.0 | 30.1 |

Its least eigenvalue is 7.9 GPa, so it resists every strain. Its inverse is the compliance S, and one over the sum of S's upper left nine entries is the static bulk modulus under even pressure, 48.9 GPa.

#### Grüneisen parameters

The force constants were calculated again in each of the twelve strained cells. A mode with eigenvector e and angular frequency ω then has γᵢ = −⟨e|∂D/∂εᵢ|e⟩/(2ω²) = −∂ln ω/∂εᵢ, where D is the dynamical matrix, and its volume parameter is the mean of γ along x, y and z. The optical modes at Γ are these. Each tensor is given the relaxed structure's symmetry, since a supercell can have less. Modes within 0.005 THz share their mean. No separate long-range electric term is added to the phonons, so the splitting of longitudinal from transverse optical modes is missing at Γ and rough near it.

| Mode | THz | Mostly | γ xx | γ yy | γ zz | γ volume |
| --- | --- | --- | --- | --- | --- | --- |
| 4 | 0.20 | Tl 46% | 3.95 | 13.78 | −45.27 | −9.18 |
| 5 | 0.48 | Gd 41% | −0.27 | 1.49 | 3.74 | 1.65 |
| 6 | 0.49 | Tl 70% | 2.05 | 3.02 | −6.21 | −0.38 |
| 7 | 0.55 | Tl 67% | 1.33 | 1.57 | 0.62 | 1.17 |
| 8 | 0.60 | Tl 83% | 0.88 | 0.37 | 3.74 | 1.66 |
| 9 | 0.67 | Tl 90% | −0.07 | −0.60 | 1.79 | 0.37 |
| 10 | 0.69 | Tl 85% | 0.03 | −0.59 | 1.49 | 0.31 |
| 11 | 0.73 | Tl 55% | 1.71 | 0.99 | 0.83 | 1.18 |
| 12 | 0.81 | Tl 30% | 1.76 | 1.67 | 1.86 | 1.76 |
| 13 | 0.83 | Tl 69% | 1.31 | 1.06 | 3.90 | 2.09 |
| 14 | 0.90 | Tl 51% | 2.68 | 2.80 | 6.74 | 4.07 |
| 15 | 0.95 | Tl 99% | 1.34 | −0.48 | 2.76 | 1.21 |
| 16 | 0.99 | Tl 86% | 0.69 | −1.23 | 2.35 | 0.60 |
| 17 | 0.99 | Tl 99% | 1.39 | 0.48 | 2.93 | 1.60 |
| 18 | 1.02 | Tl 62% | 1.33 | 1.12 | 3.12 | 1.86 |
| 19 | 1.03 | Tl 85% | 1.94 | 0.73 | 3.72 | 2.13 |
| 20 | 1.03 | Tl 89% | 1.34 | −0.03 | 2.58 | 1.30 |
| 21 | 1.06 | Tl 78% | 1.15 | 2.28 | 2.80 | 2.08 |
| 22 | 1.25 | Tl 85% | 1.88 | 1.60 | 3.97 | 2.48 |
| 23 | 1.37 | Tl 77% | 1.55 | 3.55 | 2.06 | 2.39 |
| 24 | 1.41 | Tl 68% | 1.65 | 4.10 | 2.30 | 2.69 |
| 25 | 1.42 | Sn 63% | 0.26 | 0.92 | 1.05 | 0.74 |
| 26 | 1.45 | Tl 78% | 0.95 | 2.47 | 1.86 | 1.76 |
| 27 | 1.45 | Tl 62% | 0.95 | 2.47 | 1.86 | 1.76 |
| 28 | 1.45 | Sn 58% | 0.95 | 2.47 | 1.86 | 1.76 |
| 29 | 1.48 | Tl 51% | 0.93 | 2.79 | 0.97 | 1.56 |
| 30 | 1.50 | Tl 72% | 1.42 | 3.77 | 1.87 | 2.36 |
| 31 | 1.57 | Tl 57% | 1.43 | 2.94 | 3.72 | 2.70 |
| 32 | 1.59 | Sn 68% | −0.43 | 0.22 | 1.59 | 0.46 |
| 33 | 1.60 | Sn 67% | −0.43 | 0.22 | 1.59 | 0.46 |
| 34 | 1.62 | Tl 62% | 1.10 | 3.76 | 1.99 | 2.28 |
| 35 | 1.79 | Gd 48% | 1.32 | 3.23 | 2.42 | 2.33 |
| 36 | 1.83 | Gd 48% | 1.02 | 3.88 | 2.50 | 2.46 |
| 37 | 1.95 | Sn 45% | 1.04 | 0.52 | 0.72 | 0.76 |
| 38 | 1.97 | Sn 46% | 1.03 | 0.55 | 0.89 | 0.82 |
| 39 | 1.97 | Sn 38% | 0.72 | 2.66 | 1.61 | 1.66 |
| 40 | 2.01 | Gd 34% | 0.56 | 2.17 | 1.31 | 1.35 |
| 41 | 2.09 | Gd 37% | 0.40 | 2.08 | 2.28 | 1.59 |
| 42 | 2.13 | Tl 34% | 1.26 | 2.39 | 3.57 | 2.41 |
| 43 | 2.24 | Sn 42% | 1.00 | 0.78 | 1.13 | 0.97 |
| 44 | 2.24 | Sn 42% | 1.00 | 0.78 | 1.13 | 0.97 |
| 45 | 2.29 | Sn 50% | 1.15 | 1.59 | 2.57 | 1.77 |
| 46 | 2.33 | Sn 55% | 1.00 | 0.10 | 0.88 | 0.66 |
| 47 | 2.33 | Sn 55% | 1.00 | 0.10 | 0.88 | 0.66 |
| 48 | 2.38 | Tl 38% | 2.01 | 1.15 | 2.52 | 1.89 |
| 49 | 2.39 | Sn 29% | 1.03 | 0.41 | 0.15 | 0.53 |
| 50 | 2.43 | Gd 83% | 1.29 | 1.55 | 0.64 | 1.16 |
| 51 | 2.43 | Gd 83% | 1.29 | 1.55 | 0.64 | 1.16 |
| 52 | 2.57 | Sn 34% | 0.93 | 1.54 | 1.42 | 1.30 |
| 53 | 2.57 | Sn 33% | 0.93 | 1.54 | 1.42 | 1.30 |
| 54 | 2.65 | Sn 34% | 0.74 | 1.14 | 0.96 | 0.95 |
| 55 | 2.67 | Sn 39% | 1.23 | 1.75 | 0.62 | 1.20 |
| 56 | 2.68 | Gd 79% | 1.78 | 1.71 | 0.79 | 1.43 |
| 57 | 2.69 | Gd 79% | 1.79 | 1.68 | 0.77 | 1.42 |
| 58 | 2.70 | Tl 39% | 1.32 | 1.23 | 1.06 | 1.21 |
| 59 | 2.81 | Sn 41% | 0.14 | 1.69 | 1.58 | 1.14 |
| 60 | 2.88 | Sn 48% | 0.14 | 1.52 | 1.15 | 0.93 |
| 61 | 2.99 | Gd 59% | 0.52 | 3.50 | 0.50 | 1.51 |
| 62 | 2.99 | Gd 61% | 0.52 | 3.50 | 0.50 | 1.51 |
| 63 | 3.37 | Gd 43% | 0.84 | 0.62 | 0.78 | 0.75 |
| 64 | 3.37 | Gd 41% | 0.84 | 0.62 | 0.78 | 0.75 |
| 65 | 3.43 | S 52% | 0.82 | 0.93 | 1.80 | 1.18 |
| 66 | 3.44 | S 88% | 0.68 | 1.11 | 2.27 | 1.35 |
| 67 | 3.45 | S 91% | 0.68 | 1.11 | 2.27 | 1.35 |
| 68 | 3.45 | S 49% | 0.68 | 1.11 | 2.27 | 1.35 |
| 69 | 3.52 | S 92% | 0.56 | 1.16 | 2.13 | 1.28 |
| 70 | 3.53 | S 93% | 0.56 | 1.16 | 2.13 | 1.28 |
| 71 | 3.60 | S 56% | 1.18 | 0.93 | 0.34 | 0.82 |
| 72 | 3.63 | S 59% | 0.88 | 1.34 | 0.31 | 0.85 |
| 73 | 3.73 | S 49% | 0.90 | −0.07 | 0.59 | 0.47 |
| 74 | 3.79 | Gd 44% | 0.82 | 2.02 | 0.34 | 1.06 |
| 75 | 3.80 | S 44% | 0.79 | 0.99 | 0.19 | 0.66 |
| 76 | 3.80 | S 52% | 0.79 | 0.99 | 0.19 | 0.66 |
| 77 | 3.98 | Gd 79% | 0.53 | 1.96 | 0.42 | 0.97 |
| 78 | 3.98 | Gd 82% | 0.53 | 1.96 | 0.42 | 0.97 |
| 79 | 4.11 | Gd 69% | 0.59 | 1.66 | 0.97 | 1.07 |
| 80 | 4.11 | Gd 69% | 0.59 | 1.66 | 0.97 | 1.07 |
| 81 | 4.47 | S 76% | 0.82 | 0.01 | −1.12 | −0.10 |
| 82 | 4.54 | S 83% | 0.67 | −0.27 | −1.07 | −0.22 |
| 83 | 4.57 | S 84% | 1.23 | −0.42 | 2.22 | 1.01 |
| 84 | 4.57 | S 84% | 1.29 | −0.38 | 2.24 | 1.05 |
| 85 | 4.58 | S 85% | 1.23 | −0.46 | 2.32 | 1.03 |
| 86 | 4.59 | S 85% | 1.25 | −0.44 | 2.31 | 1.04 |
| 87 | 4.64 | S 71% | 0.44 | 1.18 | 0.61 | 0.75 |
| 88 | 4.76 | S 60% | 0.14 | 2.12 | 0.43 | 0.89 |
| 89 | 4.77 | S 76% | 0.14 | 2.12 | 0.43 | 0.89 |
| 90 | 4.84 | S 66% | 0.26 | 1.86 | −0.04 | 0.69 |
| 91 | 5.15 | S 84% | 1.01 | 1.08 | −0.30 | 0.60 |
| 92 | 5.32 | S 76% | 1.17 | 0.73 | 0.13 | 0.67 |
| 93 | 5.45 | S 73% | 1.02 | 0.97 | 0.76 | 0.92 |
| 94 | 5.55 | S 85% | 0.71 | 0.67 | 0.94 | 0.78 |
| 95 | 5.65 | S 84% | 0.94 | 0.40 | −0.06 | 0.43 |
| 96 | 5.68 | S 86% | 0.79 | 0.50 | 0.50 | 0.60 |
| 97 | 6.01 | S 92% | 1.16 | 0.77 | 1.28 | 1.07 |
| 98 | 6.01 | S 92% | 1.16 | 0.77 | 1.28 | 1.07 |
| 99 | 6.10 | S 89% | 0.98 | 3.59 | 1.33 | 1.97 |
| 100 | 6.12 | S 89% | 0.99 | 3.56 | 1.32 | 1.96 |
| 101 | 6.16 | S 91% | 0.79 | 0.62 | 1.29 | 0.90 |
| 102 | 6.16 | S 91% | 0.79 | 0.62 | 1.29 | 0.90 |
| 103 | 6.48 | S 92% | 1.74 | 1.41 | 0.91 | 1.36 |
| 104 | 6.49 | S 92% | 1.74 | 1.41 | 0.91 | 1.36 |
| 105 | 6.52 | S 82% | 2.20 | 1.03 | 1.17 | 1.47 |
| 106 | 6.53 | S 82% | 2.20 | 1.03 | 1.17 | 1.47 |
| 107 | 6.62 | S 97% | 1.77 | 1.66 | 0.84 | 1.42 |
| 108 | 6.62 | S 97% | 1.77 | 1.66 | 0.84 | 1.42 |
| 109 | 6.66 | S 85% | 1.15 | 2.53 | 1.07 | 1.59 |
| 110 | 6.68 | S 85% | 1.42 | 1.96 | 1.14 | 1.51 |
| 111 | 6.73 | S 89% | 1.64 | 0.85 | 1.35 | 1.28 |
| 112 | 6.85 | S 90% | 1.71 | 0.90 | 1.49 | 1.37 |
| 113 | 6.86 | S 88% | 1.97 | 1.55 | 0.95 | 1.49 |
| 114 | 6.86 | S 88% | 1.97 | 1.55 | 0.95 | 1.49 |
| 115 | 6.92 | S 94% | 0.89 | 1.45 | 1.20 | 1.18 |
| 116 | 7.02 | S 95% | 1.23 | 1.00 | 1.43 | 1.22 |
| 117 | 7.24 | S 97% | 1.30 | 1.33 | 0.69 | 1.11 |
| 118 | 7.24 | S 97% | 1.30 | 1.33 | 0.69 | 1.11 |
| 119 | 7.31 | S 97% | 1.19 | 1.16 | 0.83 | 1.06 |
| 120 | 7.31 | S 97% | 1.19 | 1.16 | 0.83 | 1.06 |
| 121 | 7.43 | S 85% | 1.35 | 1.40 | 0.49 | 1.08 |
| 122 | 7.72 | S 96% | 0.82 | 1.60 | 0.58 | 1.00 |
| 123 | 7.73 | S 96% | 0.75 | 1.58 | 0.53 | 0.95 |
| 124 | 7.84 | S 89% | 1.40 | 1.50 | 0.88 | 1.26 |
| 125 | 7.97 | S 86% | 1.31 | 1.95 | 0.67 | 1.31 |
| 126 | 7.98 | S 86% | 1.29 | 1.76 | 0.75 | 1.26 |
| 127 | 8.07 | S 88% | 1.54 | 0.38 | 0.71 | 0.88 |
| 128 | 8.07 | S 88% | 1.54 | 0.38 | 0.71 | 0.88 |
| 129 | 8.11 | S 95% | 1.13 | 0.98 | 1.21 | 1.11 |
| 130 | 8.12 | S 95% | 1.17 | 0.80 | 1.27 | 1.08 |
| 131 | 8.13 | S 88% | 1.55 | 0.44 | 0.74 | 0.91 |
| 132 | 8.13 | S 88% | 1.55 | 0.44 | 0.74 | 0.91 |
| 133 | 8.23 | S 89% | 0.93 | 1.62 | 0.39 | 0.98 |
| 134 | 8.34 | S 89% | 0.95 | 1.79 | 0.52 | 1.09 |
| 135 | 8.59 | S 94% | 0.74 | 1.28 | 0.50 | 0.84 |
| 136 | 8.72 | S 95% | 0.52 | 1.46 | 0.45 | 0.81 |
| 137 | 8.90 | S 93% | 1.21 | 1.58 | 0.68 | 1.16 |
| 138 | 8.91 | S 93% | 1.21 | 1.58 | 0.68 | 1.16 |
| 139 | 8.99 | S 84% | 1.42 | 0.77 | 0.68 | 0.95 |
| 140 | 9.02 | S 88% | 1.22 | 1.09 | 0.68 | 1.00 |
| 141 | 9.16 | S 81% | 1.27 | 0.49 | 0.67 | 0.81 |
| 142 | 9.17 | S 81% | 1.27 | 0.49 | 0.67 | 0.81 |
| 143 | 9.18 | S 81% | 1.26 | 0.49 | 0.64 | 0.80 |
| 144 | 9.18 | S 81% | 1.26 | 0.49 | 0.64 | 0.80 |
| 145 | 9.20 | S 83% | 1.00 | 1.34 | 0.32 | 0.89 |
| 146 | 9.26 | S 79% | 1.14 | 1.11 | 0.21 | 0.82 |
| 147 | 9.30 | S 86% | 1.13 | 0.80 | 0.38 | 0.77 |
| 148 | 9.47 | S 88% | 1.20 | 0.59 | 0.39 | 0.73 |
| 149 | 9.75 | S 91% | 1.31 | 0.50 | 0.14 | 0.65 |
| 150 | 9.76 | S 90% | 1.34 | 0.50 | 0.14 | 0.66 |
| 151 | 9.80 | S 93% | 1.24 | 0.41 | 0.16 | 0.60 |
| 152 | 9.81 | S 92% | 1.25 | 0.45 | 0.17 | 0.62 |
| 153 | 9.83 | S 94% | 0.99 | 0.50 | 0.84 | 0.78 |
| 154 | 9.95 | S 86% | 0.92 | 1.00 | 0.77 | 0.90 |
| 155 | 10.01 | S 97% | 0.99 | 0.91 | 0.62 | 0.84 |
| 156 | 10.02 | S 97% | 0.98 | 0.95 | 0.63 | 0.85 |
| 157 | 10.08 | S 93% | 0.78 | 1.29 | 0.57 | 0.88 |
| 158 | 10.08 | S 93% | 0.78 | 1.29 | 0.57 | 0.88 |
| 159 | 10.32 | S 90% | 0.75 | 1.40 | 0.49 | 0.88 |
| 160 | 10.40 | S 89% | 1.00 | 0.98 | 0.65 | 0.88 |
| 161 | 10.89 | S 81% | 0.30 | 0.30 | 0.38 | 0.33 |
| 162 | 10.89 | S 81% | 0.30 | 0.30 | 0.38 | 0.33 |
| 163 | 11.12 | S 80% | 0.31 | 0.47 | 0.29 | 0.36 |
| 164 | 11.24 | S 80% | 0.20 | 0.51 | 0.42 | 0.37 |
| 165 | 11.58 | S 79% | 0.46 | 0.73 | 0.39 | 0.52 |
| 166 | 11.58 | S 79% | 0.46 | 0.73 | 0.39 | 0.52 |
| 167 | 11.61 | S 77% | 0.56 | 0.60 | 0.51 | 0.56 |
| 168 | 11.62 | S 77% | 0.57 | 0.60 | 0.51 | 0.56 |

Over the whole mesh, with the branches numbered by frequency at each wave vector:

| Branch | Range (THz) | Mean γ | Its standard deviation | Heat capacity at 300 K (k) | Mostly |
| --- | --- | --- | --- | --- | --- |
| 1 | 0.25 to 0.85 | 1.15 | 0.99 | 0.999 | Tl 81% |
| 2 | 0.26 to 0.86 | 1.19 | 0.96 | 0.999 | Tl 82% |
| 3 | 0.31 to 0.86 | 1.61 | 0.85 | 0.999 | Tl 83% |
| 4 | 0.41 to 0.86 | 1.68 | 0.60 | 0.999 | Tl 84% |
| 5 | 0.49 to 1.07 | 1.61 | 0.59 | 0.998 | Tl 83% |
| 6 | 0.54 to 1.07 | 1.73 | 0.65 | 0.998 | Tl 83% |
| 7 | 0.55 to 1.08 | 2.01 | 0.75 | 0.998 | Tl 89% |
| 8 | 0.67 to 1.09 | 2.08 | 0.81 | 0.998 | Tl 91% |
| 9 | 0.69 to 1.23 | 1.50 | 0.66 | 0.998 | Tl 83% |
| 10 | 0.72 to 1.23 | 1.59 | 0.57 | 0.998 | Tl 80% |
| 11 | 0.76 to 1.32 | 1.63 | 0.68 | 0.997 | Tl 80% |
| 12 | 0.76 to 1.32 | 1.68 | 0.61 | 0.997 | Tl 82% |
| 13 | 0.85 to 1.33 | 1.18 | 0.70 | 0.997 | Tl 87% |
| 14 | 0.87 to 1.34 | 1.17 | 0.73 | 0.997 | Tl 87% |
| 15 | 0.96 to 1.35 | 1.10 | 0.85 | 0.997 | Tl 88% |
| 16 | 0.98 to 1.35 | 1.15 | 0.76 | 0.997 | Tl 88% |
| 17 | 1.02 to 1.38 | 1.74 | 0.56 | 0.997 | Tl 84% |
| 18 | 1.02 to 1.39 | 1.70 | 0.45 | 0.997 | Tl 84% |
| 19 | 1.04 to 1.42 | 1.89 | 0.52 | 0.996 | Tl 81% |
| 20 | 1.07 to 1.43 | 1.92 | 0.54 | 0.996 | Tl 81% |
| 21 | 1.14 to 1.60 | 1.99 | 0.36 | 0.996 | Tl 83% |
| 22 | 1.21 to 1.60 | 2.03 | 0.38 | 0.996 | Tl 84% |
| 23 | 1.29 to 1.61 | 2.11 | 0.26 | 0.995 | Tl 87% |
| 24 | 1.30 to 1.61 | 2.07 | 0.24 | 0.995 | Tl 85% |
| 25 | 1.32 to 2.28 | 1.51 | 0.68 | 0.992 | Sn 36% |
| 26 | 1.34 to 2.30 | 1.55 | 0.58 | 0.992 | Sn 35% |
| 27 | 1.40 to 2.34 | 1.39 | 0.45 | 0.992 | Sn 40% |
| 28 | 1.41 to 2.35 | 1.45 | 0.48 | 0.992 | Sn 39% |
| 29 | 1.46 to 2.44 | 1.33 | 0.50 | 0.991 | Sn 37% |
| 30 | 1.48 to 2.45 | 1.34 | 0.47 | 0.991 | Sn 36% |
| 31 | 1.57 to 2.46 | 1.43 | 0.40 | 0.990 | Gd 45% |
| 32 | 1.63 to 2.47 | 1.53 | 0.33 | 0.990 | Gd 47% |
| 33 | 1.64 to 2.48 | 1.45 | 0.49 | 0.990 | Gd 39% |
| 34 | 1.65 to 2.51 | 1.46 | 0.49 | 0.990 | Sn 37% |
| 35 | 1.75 to 2.53 | 1.19 | 0.52 | 0.989 | Gd 41% |
| 36 | 1.75 to 2.53 | 1.26 | 0.57 | 0.989 | Gd 41% |
| 37 | 1.92 to 2.66 | 0.72 | 0.56 | 0.988 | Sn 38% |
| 38 | 1.93 to 2.66 | 0.70 | 0.53 | 0.988 | Sn 39% |
| 39 | 1.96 to 2.68 | 0.78 | 0.55 | 0.987 | Sn 38% |
| 40 | 1.98 to 2.69 | 0.82 | 0.58 | 0.987 | Sn 38% |
| 41 | 2.10 to 2.72 | 0.99 | 0.39 | 0.987 | Gd 44% |
| 42 | 2.12 to 2.73 | 0.95 | 0.40 | 0.986 | Gd 43% |
| 43 | 2.15 to 2.77 | 0.93 | 0.43 | 0.986 | Gd 42% |
| 44 | 2.17 to 2.77 | 0.95 | 0.44 | 0.986 | Gd 41% |
| 45 | 2.23 to 2.84 | 1.00 | 0.23 | 0.985 | Gd 46% |
| 46 | 2.24 to 2.84 | 1.00 | 0.20 | 0.985 | Gd 47% |
| 47 | 2.28 to 2.89 | 1.03 | 0.31 | 0.985 | Gd 50% |
| 48 | 2.29 to 2.90 | 1.09 | 0.37 | 0.985 | Gd 49% |
| 49 | 2.42 to 3.00 | 0.91 | 0.22 | 0.983 | Gd 45% |
| 50 | 2.47 to 3.01 | 0.97 | 0.22 | 0.983 | Gd 46% |
| 51 | 2.47 to 3.04 | 0.96 | 0.23 | 0.983 | Gd 46% |
| 52 | 2.53 to 3.04 | 0.96 | 0.23 | 0.983 | Gd 44% |
| 53 | 2.59 to 3.26 | 1.05 | 0.25 | 0.981 | Gd 39% |
| 54 | 2.63 to 3.26 | 1.05 | 0.23 | 0.981 | Gd 39% |
| 55 | 2.67 to 3.33 | 0.87 | 0.27 | 0.980 | Sn 32% |
| 56 | 2.68 to 3.34 | 0.89 | 0.27 | 0.980 | Gd 33% |
| 57 | 2.70 to 3.44 | 0.93 | 0.22 | 0.979 | S 51% |
| 58 | 2.70 to 3.45 | 0.94 | 0.21 | 0.979 | S 49% |
| 59 | 2.78 to 3.45 | 0.96 | 0.15 | 0.978 | S 46% |
| 60 | 2.78 to 3.46 | 0.95 | 0.14 | 0.978 | S 47% |
| 61 | 2.99 to 3.97 | 0.79 | 0.33 | 0.975 | S 44% |
| 62 | 3.01 to 3.98 | 0.79 | 0.32 | 0.975 | S 43% |
| 63 | 3.07 to 4.04 | 0.86 | 0.13 | 0.973 | Gd 46% |
| 64 | 3.08 to 4.04 | 0.87 | 0.12 | 0.973 | Gd 47% |
| 65 | 3.35 to 4.05 | 0.97 | 0.17 | 0.972 | Gd 44% |
| 66 | 3.36 to 4.07 | 0.96 | 0.20 | 0.972 | Gd 38% |
| 67 | 3.39 to 4.09 | 0.79 | 0.15 | 0.971 | S 47% |
| 68 | 3.42 to 4.09 | 0.83 | 0.14 | 0.971 | S 47% |
| 69 | 3.52 to 4.10 | 0.77 | 0.20 | 0.970 | S 50% |
| 70 | 3.52 to 4.10 | 0.77 | 0.22 | 0.969 | S 51% |
| 71 | 3.53 to 4.17 | 0.88 | 0.29 | 0.968 | S 50% |
| 72 | 3.54 to 4.22 | 0.92 | 0.25 | 0.968 | S 49% |
| 73 | 3.72 to 4.34 | 0.93 | 0.33 | 0.966 | S 54% |
| 74 | 3.72 to 4.34 | 0.92 | 0.34 | 0.966 | S 53% |
| 75 | 3.72 to 4.36 | 0.76 | 0.26 | 0.965 | S 55% |
| 76 | 3.73 to 4.40 | 0.78 | 0.25 | 0.965 | S 54% |
| 77 | 3.96 to 4.58 | 0.86 | 0.28 | 0.962 | S 56% |
| 78 | 3.97 to 4.59 | 0.85 | 0.28 | 0.962 | S 58% |
| 79 | 4.02 to 4.69 | 0.84 | 0.22 | 0.961 | S 50% |
| 80 | 4.03 to 4.69 | 0.84 | 0.22 | 0.960 | S 51% |
| 81 | 4.47 to 4.97 | 0.63 | 0.24 | 0.955 | S 57% |
| 82 | 4.51 to 4.98 | 0.66 | 0.21 | 0.955 | S 57% |
| 83 | 4.53 to 5.04 | 0.74 | 0.13 | 0.954 | S 56% |
| 84 | 4.54 to 5.05 | 0.76 | 0.12 | 0.954 | S 58% |
| 85 | 4.59 to 5.24 | 0.74 | 0.22 | 0.950 | S 73% |
| 86 | 4.60 to 5.24 | 0.74 | 0.20 | 0.950 | S 74% |
| 87 | 4.65 to 5.34 | 0.77 | 0.19 | 0.949 | S 73% |
| 88 | 4.70 to 5.35 | 0.79 | 0.19 | 0.949 | S 73% |
| 89 | 4.79 to 5.49 | 0.86 | 0.13 | 0.945 | S 84% |
| 90 | 4.82 to 5.50 | 0.84 | 0.15 | 0.945 | S 84% |
| 91 | 4.97 to 5.55 | 0.81 | 0.15 | 0.943 | S 86% |
| 92 | 4.99 to 5.57 | 0.81 | 0.14 | 0.943 | S 85% |
| 93 | 5.37 to 6.13 | 0.98 | 0.11 | 0.933 | S 85% |
| 94 | 5.42 to 6.16 | 0.94 | 0.13 | 0.933 | S 86% |
| 95 | 5.48 to 6.20 | 0.90 | 0.16 | 0.932 | S 86% |
| 96 | 5.49 to 6.22 | 0.90 | 0.17 | 0.931 | S 86% |
| 97 | 6.02 to 6.24 | 1.66 | 0.33 | 0.924 | S 92% |
| 98 | 6.02 to 6.26 | 1.66 | 0.33 | 0.924 | S 92% |
| 99 | 6.08 to 6.28 | 1.59 | 0.26 | 0.923 | S 92% |
| 100 | 6.08 to 6.31 | 1.62 | 0.26 | 0.922 | S 92% |
| 101 | 6.20 to 6.56 | 1.43 | 0.21 | 0.917 | S 91% |
| 102 | 6.20 to 6.56 | 1.42 | 0.19 | 0.917 | S 91% |
| 103 | 6.35 to 6.58 | 1.47 | 0.18 | 0.916 | S 91% |
| 104 | 6.37 to 6.58 | 1.48 | 0.19 | 0.915 | S 91% |
| 105 | 6.50 to 6.77 | 1.39 | 0.15 | 0.911 | S 89% |
| 106 | 6.50 to 6.77 | 1.40 | 0.13 | 0.911 | S 89% |
| 107 | 6.54 to 6.81 | 1.35 | 0.09 | 0.910 | S 90% |
| 108 | 6.54 to 6.83 | 1.36 | 0.08 | 0.909 | S 90% |
| 109 | 6.65 to 7.11 | 1.17 | 0.26 | 0.904 | S 93% |
| 110 | 6.65 to 7.12 | 1.17 | 0.26 | 0.903 | S 93% |
| 111 | 6.78 to 7.25 | 1.22 | 0.17 | 0.900 | S 92% |
| 112 | 6.78 to 7.25 | 1.23 | 0.18 | 0.900 | S 92% |
| 113 | 6.87 to 7.49 | 1.10 | 0.14 | 0.895 | S 92% |
| 114 | 6.87 to 7.49 | 1.11 | 0.14 | 0.894 | S 92% |
| 115 | 6.99 to 7.56 | 1.21 | 0.10 | 0.893 | S 93% |
| 116 | 7.04 to 7.56 | 1.22 | 0.09 | 0.893 | S 93% |
| 117 | 7.26 to 7.56 | 1.21 | 0.16 | 0.891 | S 92% |
| 118 | 7.26 to 7.57 | 1.21 | 0.14 | 0.891 | S 93% |
| 119 | 7.29 to 7.75 | 1.05 | 0.06 | 0.887 | S 95% |
| 120 | 7.30 to 7.76 | 1.05 | 0.06 | 0.887 | S 95% |
| 121 | 7.50 to 7.85 | 1.13 | 0.11 | 0.882 | S 94% |
| 122 | 7.64 to 7.86 | 1.13 | 0.11 | 0.881 | S 94% |
| 123 | 7.66 to 7.92 | 1.11 | 0.09 | 0.880 | S 94% |
| 124 | 7.67 to 7.92 | 1.12 | 0.07 | 0.879 | S 94% |
| 125 | 7.81 to 8.14 | 1.10 | 0.10 | 0.874 | S 93% |
| 126 | 7.82 to 8.14 | 1.11 | 0.11 | 0.874 | S 93% |
| 127 | 7.86 to 8.32 | 1.10 | 0.11 | 0.871 | S 93% |
| 128 | 7.87 to 8.32 | 1.11 | 0.10 | 0.870 | S 93% |
| 129 | 8.12 to 8.50 | 1.10 | 0.10 | 0.864 | S 92% |
| 130 | 8.13 to 8.50 | 1.10 | 0.10 | 0.864 | S 92% |
| 131 | 8.16 to 8.53 | 1.07 | 0.08 | 0.862 | S 92% |
| 132 | 8.16 to 8.54 | 1.07 | 0.07 | 0.862 | S 92% |
| 133 | 8.26 to 8.76 | 1.00 | 0.07 | 0.857 | S 93% |
| 134 | 8.31 to 8.77 | 1.00 | 0.07 | 0.856 | S 93% |
| 135 | 8.61 to 8.80 | 0.95 | 0.07 | 0.853 | S 92% |
| 136 | 8.61 to 8.80 | 0.96 | 0.07 | 0.852 | S 92% |
| 137 | 8.78 to 8.90 | 0.91 | 0.08 | 0.849 | S 92% |
| 138 | 8.78 to 8.90 | 0.91 | 0.08 | 0.849 | S 92% |
| 139 | 8.85 to 9.00 | 0.91 | 0.04 | 0.847 | S 91% |
| 140 | 8.85 to 9.03 | 0.90 | 0.05 | 0.846 | S 91% |
| 141 | 9.01 to 9.26 | 0.88 | 0.05 | 0.839 | S 91% |
| 142 | 9.01 to 9.26 | 0.87 | 0.05 | 0.839 | S 91% |
| 143 | 9.17 to 9.47 | 0.84 | 0.05 | 0.834 | S 89% |
| 144 | 9.17 to 9.47 | 0.84 | 0.05 | 0.834 | S 89% |
| 145 | 9.21 to 9.47 | 0.81 | 0.09 | 0.831 | S 86% |
| 146 | 9.24 to 9.47 | 0.81 | 0.09 | 0.831 | S 86% |
| 147 | 9.35 to 9.49 | 0.78 | 0.08 | 0.830 | S 89% |
| 148 | 9.39 to 9.50 | 0.78 | 0.08 | 0.830 | S 89% |
| 149 | 9.56 to 9.84 | 0.85 | 0.10 | 0.821 | S 90% |
| 150 | 9.56 to 9.84 | 0.85 | 0.10 | 0.821 | S 90% |
| 151 | 9.64 to 9.86 | 0.84 | 0.11 | 0.819 | S 91% |
| 152 | 9.64 to 9.87 | 0.85 | 0.11 | 0.819 | S 91% |
| 153 | 9.85 to 10.00 | 0.80 | 0.02 | 0.813 | S 93% |
| 154 | 9.93 to 10.05 | 0.82 | 0.03 | 0.813 | S 93% |
| 155 | 9.94 to 10.06 | 0.82 | 0.03 | 0.812 | S 93% |
| 156 | 9.94 to 10.08 | 0.81 | 0.02 | 0.812 | S 93% |
| 157 | 10.04 to 10.20 | 0.79 | 0.04 | 0.808 | S 89% |
| 158 | 10.05 to 10.20 | 0.79 | 0.05 | 0.807 | S 89% |
| 159 | 10.07 to 10.32 | 0.78 | 0.06 | 0.805 | S 89% |
| 160 | 10.07 to 10.37 | 0.77 | 0.06 | 0.804 | S 89% |
| 161 | 10.59 to 10.97 | 0.34 | 0.01 | 0.786 | S 82% |
| 162 | 10.59 to 10.97 | 0.34 | 0.01 | 0.786 | S 82% |
| 163 | 10.60 to 11.13 | 0.35 | 0.01 | 0.784 | S 82% |
| 164 | 10.60 to 11.20 | 0.35 | 0.01 | 0.783 | S 82% |
| 165 | 11.18 to 11.64 | 0.58 | 0.04 | 0.765 | S 81% |
| 166 | 11.19 to 11.64 | 0.58 | 0.04 | 0.765 | S 81% |
| 167 | 11.19 to 11.65 | 0.58 | 0.03 | 0.765 | S 81% |
| 168 | 11.19 to 11.65 | 0.58 | 0.04 | 0.765 | S 81% |

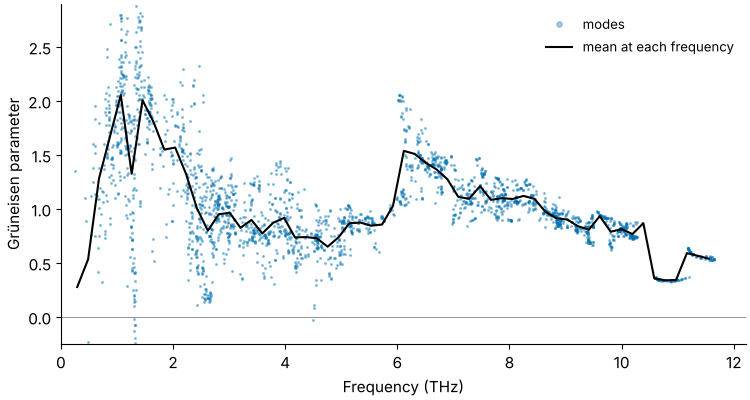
The volume Grüneisen parameters of 2,500 modes of S2 picked at random from the mesh, of which 8 lie outside the plot. A positive one softens as the crystal swells. Modes with a negative one hold 0.5% of the heat capacity at 300 K.

#### Expansion to first order

Warming at a fixed cell builds up a thermal pressure, positive in compression, whose slope with temperature is Σ c·γᵢ/V over the modes, where c is a mode's heat capacity. Letting the cell yield turns that into α = S·Σ c·γ/V. At 300 K, Cv = 2.7776 k per atom and V = 23.825 Å³ per atom, so Cv/V = 1.6096 MPa/K.

| Direction | γ, weighted by heat capacity | Thermal pressure's slope (MPa/K) | α (10⁻⁶/K) |
| --- | --- | --- | --- |
| xx | 1.185 | 1.907 | 9.89 |
| yy | 1.129 | 1.818 | 11.43 |
| zz | 0.962 | 1.549 | 13.54 |
| yz | 0.000 | 0.000 | 0.00 |
| xz | 0.000 | 0.000 | 0.00 |
| xy | 0.000 | 0.000 | 0.00 |

The first three add up to a volume coefficient of 34.9×10⁻⁶/K, and the shears are engineering strains. The tensor's principal values are 9.9, 11.4, 13.5×10⁻⁶/K. Zero-point motion alone swells the static cell by 0.41% in volume. The heat capacity at constant pressure adds T·V·α·C·α, which is 0.0314 k per atom at 300 K.

| T (K) | γ = αBV/Cv | α along a (10⁻⁶/K) | along b | along c | α volume | Volume over the static one (%) | Cp (J/(K mol of atoms)) |
| --- | --- | --- | --- | --- | --- | --- | --- |
| 30 | 1.478 | 1.38 | 2.75 | 5.78 | 9.91 | 0.421 | 4.708 |
| 40 | 1.374 | 1.95 | 3.84 | 7.17 | 12.96 | 0.432 | 6.627 |
| 50 | 1.302 | 2.60 | 4.74 | 8.18 | 15.52 | 0.447 | 8.379 |
| 75 | 1.201 | 4.33 | 6.54 | 9.92 | 20.78 | 0.492 | 12.172 |
| 100 | 1.149 | 5.85 | 7.90 | 11.05 | 24.81 | 0.550 | 15.197 |
| 125 | 1.118 | 7.02 | 8.92 | 11.82 | 27.76 | 0.616 | 17.486 |
| 150 | 1.099 | 7.87 | 9.66 | 12.35 | 29.88 | 0.688 | 19.173 |
| 200 | 1.077 | 8.94 | 10.59 | 12.99 | 32.52 | 0.844 | 21.340 |
| 250 | 1.066 | 9.53 | 11.11 | 13.34 | 33.98 | 1.011 | 22.585 |
| 300 | 1.059 | 9.89 | 11.43 | 13.54 | 34.86 | 1.183 | 23.355 |
| 350 | 1.055 | 10.12 | 11.62 | 13.67 | 35.41 | 1.359 | 23.867 |
| 400 | 1.053 | 10.27 | 11.76 | 13.76 | 35.79 | 1.537 | 24.230 |
| 450 | 1.051 | 10.38 | 11.85 | 13.82 | 36.05 | 1.717 | 24.499 |
| 500 | 1.049 | 10.45 | 11.92 | 13.86 | 36.24 | 1.897 | 24.710 |
| 600 | 1.048 | 10.56 | 12.01 | 13.92 | 36.49 | 2.261 | 25.023 |
| 700 | 1.046 | 10.62 | 12.07 | 13.96 | 36.65 | 2.627 | 25.253 |
| 800 | 1.046 | 10.66 | 12.11 | 13.98 | 36.75 | 2.994 | 25.438 |
| 900 | 1.045 | 10.69 | 12.13 | 14.00 | 36.82 | 3.362 | 25.597 |
| 1000 | 1.045 | 10.71 | 12.15 | 14.01 | 36.87 | 3.730 | 25.739 |

Under 30 K the mesh is too coarse for the few modes that count.

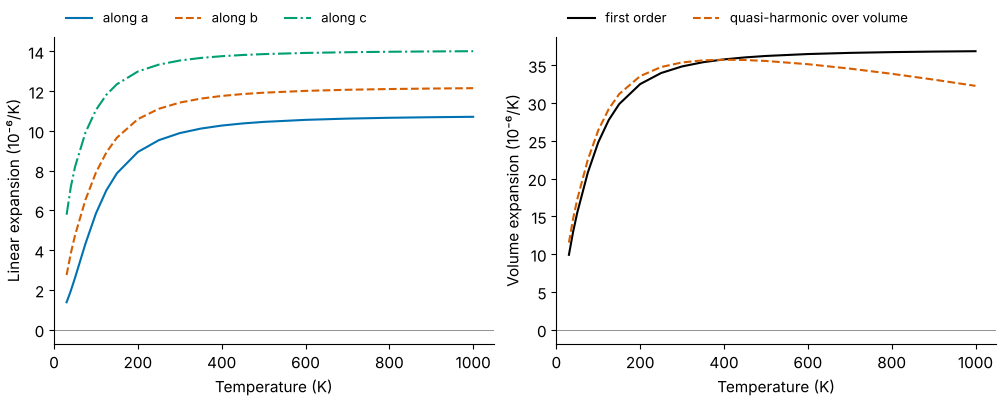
The coefficients of thermal expansion of S2, along the conventional cell's axes to first order (left) and of its volume (right). The quasi-harmonic curve ends where its least free energy leaves the volumes in the fit, or at 1,000 K.

#### The quasi-harmonic approximation over volume

At each of these volumes the cell's shape and the atoms were relaxed in the static potential, and the phonons were calculated again. Energies are in meV per atom, the static one being measured from the static minimum.

| Change (%) | Volume (Å³/atom) | Static energy | Static pressure (GPa) | Lowest mode (THz) | Mean (THz) | Phonons' free energy at 0 K | 300 K | 600 K | 900 K | In the fit |
| --- | --- | --- | --- | --- | --- | --- | --- | --- | --- | --- |
| −3.5 | 22.991 | 4.85 | 1.938 | 0.22 | 5.481 | 34.00 | −24.95 | −162.32 | −339.21 | no |
| −2.0 | 23.349 | 1.53 | 1.054 | 0.24 | 5.404 | 33.53 | −26.19 | −164.68 | −342.70 | no |
| −1.0 | 23.587 | 0.37 | 0.508 | 0.25 | 5.355 | 33.22 | −27.00 | −166.22 | −344.99 | yes |
| 0.0 | 23.825 | 0.00 | 0.000 | 0.25 | 5.307 | 32.92 | −27.84 | −167.84 | −347.40 | yes |
| 1.0 | 24.063 | 0.35 | −0.471 | 0.24 | 5.259 | 32.63 | −28.72 | −169.52 | −349.90 | yes |
| 2.0 | 24.302 | 1.38 | −0.901 | 0.23 | 5.214 | 32.35 | −29.59 | −171.18 | −352.37 | yes |
| 3.5 | 24.659 | 4.04 | −1.473 | 0.22 | 5.152 | 31.96 | −30.87 | −173.64 | −356.03 | yes |
| 5.0 | 25.016 | 7.87 | −1.938 | 0.21 | 5.098 | 31.63 | −32.03 | −175.88 | −359.37 | yes |
| 7.0 | 25.493 | 14.32 | −2.365 | 0.18 | 5.051 | 31.33 | −33.09 | −177.94 | −362.44 | yes |
| 9.5 | 26.089 | 23.74 | −2.641 | 0.12 | 5.015 | 31.11 | −34.06 | −179.82 | −365.24 | yes |

Modes that are imaginary or under 0.1 THz are left out of the sums, and take their entropy with them. So the fit uses the longest run of volumes round the static one in which a real lowest mode keeps a third of its frequency, the share that is left out changes by under 0.05%, the cell relaxed, and the results lie on smooth curves.

The static energy is fitted by a third-order Birch–Murnaghan curve, which gives the calculated pressures within 0.07 GPa, and the phonons' free energy by a parabola, which misses it at 300 K by at most 0.124 meV per atom. Their sum F is least at the equilibrium volume. There B = V·∂²F/∂V², α = (∂s/∂V)/B with s the entropy, and Cp = Cv + T·V·B·α².

| T (K) | Volume (Å³/atom) | B (GPa) | α volume (10⁻⁶/K) | The same to first order | Cp (J/(K mol of atoms)) |
| --- | --- | --- | --- | --- | --- |
| 0 | 23.9265 | 52.2 | 0.0 | 0.0 | 0.000 |
| 50 | 23.9372 | 52.0 | 17.3 | 15.5 | 8.429 |
| 75 | 23.9491 | 51.9 | 22.5 | 20.8 | 12.235 |
| 100 | 23.9641 | 51.7 | 26.4 | 24.8 | 15.268 |
| 125 | 23.9810 | 51.5 | 29.2 | 27.8 | 17.559 |
| 150 | 23.9991 | 51.3 | 31.2 | 29.9 | 19.245 |
| 200 | 24.0379 | 50.9 | 33.6 | 32.5 | 21.406 |
| 250 | 24.0791 | 50.6 | 34.8 | 34.0 | 22.643 |
| 300 | 24.1217 | 50.2 | 35.4 | 34.9 | 23.405 |
| 350 | 24.1642 | 49.9 | 35.7 | 35.4 | 23.908 |
| 400 | 24.2074 | 49.6 | 35.7 | 35.8 | 24.260 |
| 450 | 24.2505 | 49.3 | 35.7 | 36.1 | 24.518 |
| 500 | 24.2943 | 49.0 | 35.6 | 36.2 | 24.715 |
| 600 | 24.3800 | 48.6 | 35.1 | 36.5 | 24.996 |
| 700 | 24.4650 | 48.2 | 34.6 | 36.6 | 25.187 |
| 800 | 24.5495 | 47.9 | 33.9 | 36.8 | 25.325 |
| 900 | 24.6314 | 47.6 | 33.1 | 36.8 | 25.429 |
| 1000 | 24.7121 | 47.5 | 32.3 | 36.9 | 25.509 |

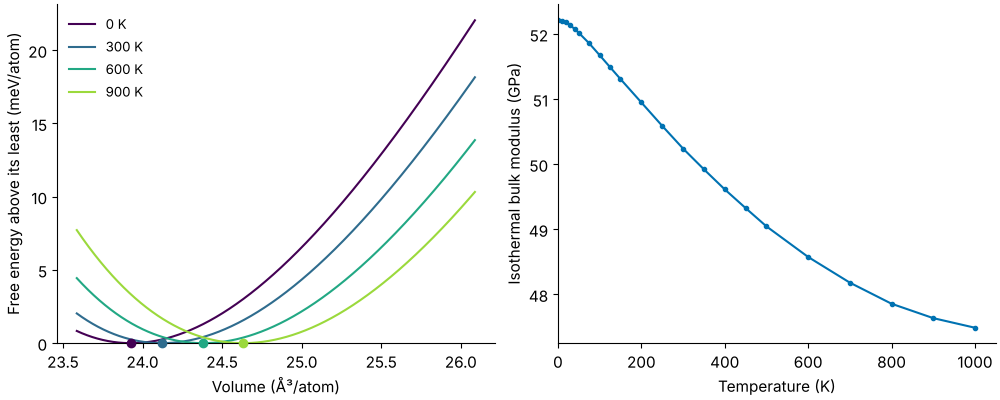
The fitted quasi-harmonic free energy of S2 against volume, each curve measured from its own lowest value, with a dot on each minimum that lies inside the range (left). The bulk modulus is the curvature at the minimum (right).

#### Error bars

The first-order calculation was repeated with a supercell of 1064 atoms, a mesh of 14×4×2 and strains of ±1.0%. Its lowest mode is 0.27 THz. At 300 K the two runs give the following.

| Run | α along a (10⁻⁶/K) | along b | along c | α volume | γ = αBV/Cv | Static B (GPa) | Cp (J/(K mol of atoms)) | Entropy (J/(K mol of atoms)) |
| --- | --- | --- | --- | --- | --- | --- | --- | --- |
| Main | 9.89 | 11.43 | 13.54 | 34.86 | 1.06 | 48.91 | 23.35 | 35.86 |
| Repeated | 9.81 | 11.74 | 13.26 | 34.81 | 1.06 | 48.87 | 23.35 | 35.86 |

The fit over volume was repeated without an outer volume.

| Fit | B (GPa) | α volume (10⁻⁶/K) |
| --- | --- | --- |
| All volumes | 50.24 | 35.38 |
| Without the smallest | 51.79 | 35.80 |
| Without the largest | 48.36 | 36.02 |

| Value | Source | Arithmetic | Change |
| --- | --- | --- | --- |
| Volume expansion, first order (10⁻⁶/K) | supercell, mesh and strain | 34.81 − 34.86 | −0.05 |
| Volume expansion, first order (10⁻⁶/K) | the two theories | 35.38 − 34.86 | 0.52 |
| Volume expansion, quasi-harmonic over volume (10⁻⁶/K) | the two theories | 34.86 − 35.38 | −0.52 |
| Volume expansion, quasi-harmonic over volume (10⁻⁶/K) | the fit's range | 36.02 − 35.38 | 0.64 |
| Grüneisen parameter, αBV/Cv | supercell, mesh and strain | 1.06 − 1.06 | 0.00 |
| Grüneisen parameter, αBV/Cv | the two theories | 0.52 × 0.0304, which is BV/Cv in 10⁶ K | 0.02 |
| Cp (J/(K mol of atoms)) | supercell, mesh and strain | 23.35 − 23.35 | 0.00 |
| Cp (J/(K mol of atoms)) | the expansion's bar | 2 × 0.52/34.86 × 0.26, which is Cp − Cv | 0.01 |
| Vibrational entropy (J/(K mol of atoms)) | supercell, mesh and strain | 35.86 − 35.86 | 0.00 |
| Static bulk modulus (GPa) | supercell, mesh and strain | 48.87 − 48.91 | −0.04 |
| Bulk modulus, quasi-harmonic over volume (GPa) | the fit's range | 48.36 − 50.24 | −1.88 |

A value's bar is the root of the sum of the squares of its changes, and at least one in the last place that is printed.

### The polymorph's values

| At 300 K | Value | Error bar | The bar covers |
| --- | --- | --- | --- |
| Volume expansion, first order (10⁻⁶/K) | 34.9 | ±0.5 | supercell, mesh and strain; the two theories |
| Volume expansion, quasi-harmonic over volume (10⁻⁶/K) | 35.4 | ±0.8 | the two theories; the fit's range |
| Grüneisen parameter, αBV/Cv | 1.06 | ±0.02 | supercell, mesh and strain; the two theories |
| Cp (J/(K mol of atoms)) | 23.35 | ±0.01 | supercell, mesh and strain; the expansion's bar |
| Vibrational entropy (J/(K mol of atoms)) | 35.86 | ±0.01 | supercell, mesh and strain |
| Static bulk modulus (GPa) | 48.9 | ±0.1 | supercell, mesh and strain |
| Bulk modulus, quasi-harmonic over volume (GPa) | 50.2 | ±1.9 | the fit's range |
| Cp (J/(g K)) | 0.269 | ±0.001 | supercell, mesh and strain; the expansion's bar |
| Debye temperature of the hot limit, from the mean square frequency (K) | 382 | not calculated | nothing |

The linear expansion of S2 at 300 K, to first order and in 10⁻⁶/K, is:

| Run | Along a | Along b | Along c | Least principal value | Middle | Greatest |
| --- | --- | --- | --- | --- | --- | --- |
| Main | 9.9 | 11.4 | 13.5 | 9.9 | 11.4 | 13.5 |
| Repeated with other settings | 9.8 | 11.7 | 13.3 | 9.8 | 11.7 | 13.3 |

As a test, six supercells were drawn from the harmonic phonons' own distribution of displacements, with zero-point motion. This is the rms force that the harmonic constants miss in them, as a share of the whole, at the first of 100, 300 and 600 K where it passes 40%. The test's supercell is smaller than the phonons', and has harmonic constants of its own. A large share need not shift an element's mean frequency much.

| T (K) | All atoms of S2 | S | Sn | Gd | Tl |
| --- | --- | --- | --- | --- | --- |
| 300 | 23% | 22% | 23% | 23% | 41% |

No bar covers anharmonicity beyond the quasi-harmonic level or the functional's error. The potential has no spins, so magnetic order, its heat capacity and its coupling to the lattice are left out. For Tl in S2 41% of the rms force isn't harmonic at 300 K, so that element's motion is rough from there. No separate long-range electric term is added to the phonons, so the splitting of longitudinal from transverse optical modes is missing at Γ and rough near it. Values above room temperature assume that the phase survives.

Relaxed in the learned potential, S2 has the same structure as S16, with no atom over 0.01 Å from its counterpart. So these values are that one structure's, and can't tell those polymorphs apart.

Relaxed in the learned potential, S2 has the same structure as S1 and S16, with no atom over 0.01 Å from its counterpart. So these values are that one structure's, and can't tell those polymorphs apart.

The route over volume fits a parabola to the phonons' free energy and entropy. On the same volumes, other polynomials give:

| T (K) | Fit | Volume expansion (10⁻⁶/K) | Bulk modulus (GPa) |
| --- | --- | --- | --- |
| 300 | Parabola, as above | 35.4 | 50.2 |
| 300 | Cubic | 37.0 | 47.2 |
| 300 | Quartic | 39.5 | 45.8 |

So these quasi-harmonic values hang on the fit's order, which no bar covers. The higher orders also follow the noise more, so they don't replace the parabola's.

## Powder patterns and thermal motion of polymorph S2

DFT here is VASP in r²SCAN+rVV10.

The phonons here are calculated in the learned interatomic potential that was used for the structure search.

A powder pattern is how a laboratory would recognise the phase. The lines' places follow from the cell by Bragg's law, λ = 2d sin θ, and their strengths from the structure factor F = Σ f·exp(−2π² g·U·g)·exp(2πi g·r), summed over the atoms. Here g is the reciprocal vector of length 1/d, r an atom's place, U its tensor of mean square displacements, and f its scattering strength. For X-rays f starts at the atomic number and falls with sin θ/λ, and for neutrons it's a fixed length, which doesn't grow with the atomic number. Both come from standard tables for neutral, natural atoms. The wavelength is set to λ = 1.5406 Å (copper Kα₁) throughout.

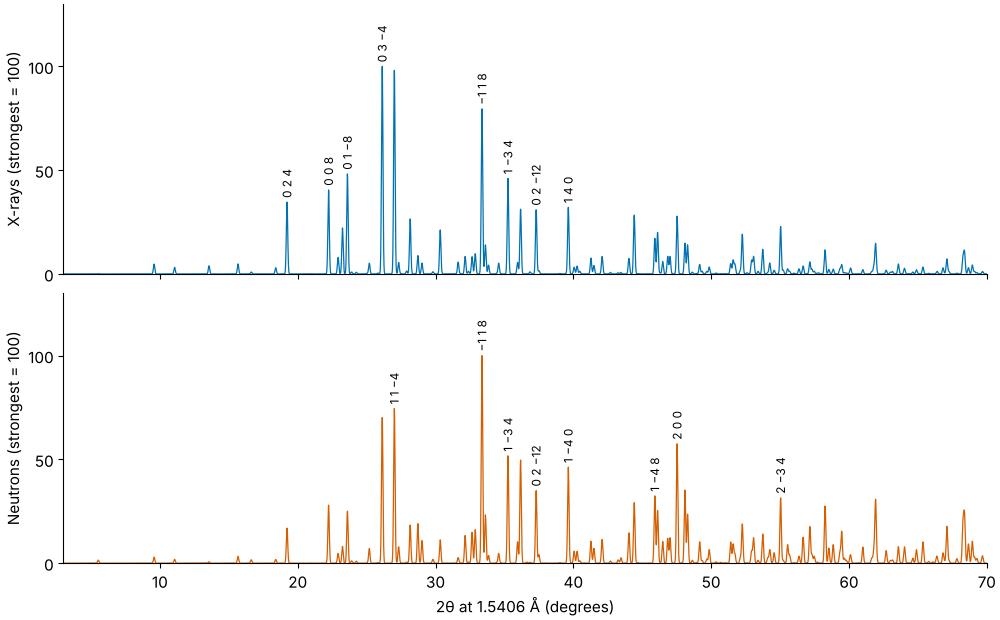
The calculated powder pattern of S2, for X-rays (top) and neutrons (bottom). Lines are given a full width of 0.12°, and some strong peaks are labelled, in the conventional cell of S2, by the reflection that adds the most at their top.

### Polymorph S2

DFT's static cell, in P1, has a = 3.810, b = 11.258 and c = 31.814 Å, with α = 90.0°, β = 90.0° and γ = 90.0°. The thermal strain comes from the learned potential's phonons in twelve strained cells. To first order it is the elastic compliance times Σ E·γ/V, where E is a mode's energy with its zero-point part, γ its Grüneisen tensor and V the volume. At 300 K that gives 0.35%, 0.39% and 0.44% along a, b and c. The cell then has a = 3.823, b = 11.302 and c = 31.953 Å, with α = 90.0°, β = 90.0° and γ = 90.0°, which is 1.2% larger in volume. The fractional coordinates are left as DFT's.

#### Thermal motion

An atom of mass m has U = Σ E·e·e*/(m·ω²), averaged over the mesh's wave vectors and summed over the branches, where E is a mode's energy with its zero-point part and e the atom's part of its eigenvector. These come from the learned potential's harmonic phonons, on a mesh of 20×6×2. A finite mesh misses a little of the longest waves' motion. At 300 K the distinct sites have the following, in Å², with B = 8π²U for the mean.

| Element and Wyckoff letter | x | y | z | Least U | Middle | Greatest | Mean U | B |
| --- | --- | --- | --- | --- | --- | --- | --- | --- |
| S a | 0.5062 | 0.8880 | 0.9103 | 0.0073 | 0.0082 | 0.0104 | 0.0086 | 0.68 |
| S a | 0.0091 | 0.1825 | 0.6819 | 0.0109 | 0.0128 | 0.0265 | 0.0167 | 1.32 |
| S a | 0.5056 | 0.3766 | 0.8592 | 0.0090 | 0.0108 | 0.0120 | 0.0106 | 0.83 |
| S a | 0.5086 | 0.3905 | 0.5904 | 0.0073 | 0.0082 | 0.0104 | 0.0086 | 0.68 |
| S a | 0.5061 | 0.6043 | 0.9250 | 0.0066 | 0.0066 | 0.0130 | 0.0087 | 0.69 |
| S a | 0.5085 | 0.8005 | 0.5237 | 0.0065 | 0.0069 | 0.0078 | 0.0071 | 0.56 |
| S a | 0.5100 | 0.8798 | 0.6412 | 0.0090 | 0.0108 | 0.0120 | 0.0106 | 0.84 |
| S a | 0.0058 | 0.1704 | 0.8962 | 0.0074 | 0.0078 | 0.0091 | 0.0081 | 0.64 |
| S a | 0.0062 | 0.0349 | 0.9928 | 0.0067 | 0.0068 | 0.0142 | 0.0092 | 0.73 |
| S a | 0.0082 | 0.5369 | 0.5077 | 0.0067 | 0.0068 | 0.0142 | 0.0092 | 0.73 |
| S a | 0.5081 | 0.9444 | 0.7528 | 0.0127 | 0.0178 | 0.0395 | 0.0233 | 1.84 |
| S a | 0.0089 | 0.6736 | 0.6042 | 0.0074 | 0.0078 | 0.0091 | 0.0081 | 0.64 |
| S a | 0.5091 | 0.4354 | 0.7471 | 0.0126 | 0.0178 | 0.0396 | 0.0234 | 1.84 |
| S a | 0.5062 | 0.2985 | 0.9767 | 0.0065 | 0.0069 | 0.0078 | 0.0071 | 0.56 |
| S a | 0.0073 | 0.6768 | 0.8174 | 0.0109 | 0.0128 | 0.0265 | 0.0167 | 1.32 |
| S a | 0.5086 | 0.1064 | 0.5753 | 0.0066 | 0.0066 | 0.0130 | 0.0087 | 0.69 |
| S a | 0.5078 | 0.8920 | 0.4096 | 0.0073 | 0.0082 | 0.0104 | 0.0086 | 0.68 |
| S a | 0.0064 | 0.1854 | 0.1811 | 0.0109 | 0.0128 | 0.0265 | 0.0167 | 1.32 |
| S a | 0.5069 | 0.3833 | 0.3585 | 0.0090 | 0.0108 | 0.0120 | 0.0106 | 0.84 |
| S a | 0.5063 | 0.3904 | 0.0909 | 0.0073 | 0.0082 | 0.0104 | 0.0086 | 0.68 |
| S a | 0.5077 | 0.6082 | 0.4245 | 0.0066 | 0.0066 | 0.0130 | 0.0087 | 0.69 |
| S a | 0.5065 | 0.7993 | 0.0241 | 0.0065 | 0.0069 | 0.0078 | 0.0071 | 0.56 |
| S a | 0.5081 | 0.8812 | 0.1419 | 0.0090 | 0.0108 | 0.0120 | 0.0106 | 0.83 |
| S a | 0.0074 | 0.1761 | 0.3960 | 0.0075 | 0.0078 | 0.0091 | 0.0081 | 0.64 |
| S a | 0.0081 | 0.0370 | 0.4922 | 0.0067 | 0.0068 | 0.0142 | 0.0092 | 0.73 |
| S a | 0.0064 | 0.5349 | 0.0084 | 0.0067 | 0.0068 | 0.0142 | 0.0092 | 0.73 |
| S a | 0.5054 | 0.9495 | 0.2534 | 0.0126 | 0.0178 | 0.0397 | 0.0234 | 1.85 |
| S a | 0.0070 | 0.6739 | 0.1047 | 0.0074 | 0.0078 | 0.0091 | 0.0081 | 0.64 |
| S a | 0.5066 | 0.4546 | 0.2475 | 0.0127 | 0.0178 | 0.0396 | 0.0234 | 1.85 |
| S a | 0.5079 | 0.3011 | 0.4765 | 0.0065 | 0.0069 | 0.0078 | 0.0071 | 0.56 |
| S a | 0.0070 | 0.6891 | 0.3189 | 0.0109 | 0.0128 | 0.0265 | 0.0167 | 1.32 |
| S a | 0.5065 | 0.1066 | 0.0760 | 0.0066 | 0.0066 | 0.0130 | 0.0087 | 0.69 |
| Sn a | 0.5073 | 0.5404 | 0.8116 | 0.0087 | 0.0103 | 0.0193 | 0.0128 | 1.01 |
| Sn a | 0.5059 | 0.0913 | 0.9420 | 0.0063 | 0.0068 | 0.0099 | 0.0077 | 0.61 |
| Sn a | 0.5090 | 0.0465 | 0.6876 | 0.0087 | 0.0103 | 0.0193 | 0.0128 | 1.01 |
| Sn a | 0.5086 | 0.5934 | 0.5586 | 0.0063 | 0.0068 | 0.0099 | 0.0077 | 0.61 |
| Sn a | 0.5069 | 0.5530 | 0.3136 | 0.0087 | 0.0103 | 0.0194 | 0.0128 | 1.01 |
| Sn a | 0.5077 | 0.0945 | 0.4415 | 0.0063 | 0.0068 | 0.0099 | 0.0077 | 0.61 |
| Sn a | 0.5063 | 0.0495 | 0.1876 | 0.0087 | 0.0103 | 0.0194 | 0.0128 | 1.01 |
| Sn a | 0.5066 | 0.5931 | 0.0591 | 0.0063 | 0.0068 | 0.0099 | 0.0077 | 0.61 |
| Gd a | 0.0061 | 0.4239 | 0.9255 | 0.0054 | 0.0065 | 0.0078 | 0.0066 | 0.52 |
| Gd a | 0.0089 | 0.9259 | 0.5747 | 0.0054 | 0.0065 | 0.0078 | 0.0066 | 0.52 |
| Gd a | 0.0085 | 0.2643 | 0.5429 | 0.0051 | 0.0078 | 0.0084 | 0.0071 | 0.56 |
| Gd a | 0.0063 | 0.7619 | 0.9578 | 0.0051 | 0.0078 | 0.0084 | 0.0071 | 0.56 |
| Gd a | 0.0077 | 0.4273 | 0.4253 | 0.0054 | 0.0065 | 0.0078 | 0.0066 | 0.52 |
| Gd a | 0.0069 | 0.9258 | 0.0754 | 0.0054 | 0.0065 | 0.0078 | 0.0066 | 0.52 |
| Gd a | 0.0065 | 0.2640 | 0.0433 | 0.0051 | 0.0078 | 0.0084 | 0.0071 | 0.56 |
| Gd a | 0.0080 | 0.7660 | 0.4574 | 0.0051 | 0.0078 | 0.0084 | 0.0071 | 0.56 |
| Tl a | 0.0090 | 0.4618 | 0.6658 | 0.0183 | 0.0247 | 0.0310 | 0.0247 | 1.95 |
| Tl a | 0.0070 | 0.9570 | 0.8352 | 0.0183 | 0.0247 | 0.0311 | 0.0247 | 1.95 |
| Tl a | 0.0095 | 0.2496 | 0.7842 | 0.0250 | 0.0281 | 0.0355 | 0.0295 | 2.33 |
| Tl a | 0.0076 | 0.7578 | 0.7161 | 0.0251 | 0.0281 | 0.0354 | 0.0295 | 2.33 |
| Tl a | 0.0028 | 0.4650 | 0.1660 | 0.0183 | 0.0247 | 0.0311 | 0.0247 | 1.95 |
| Tl a | 0.0079 | 0.9686 | 0.3341 | 0.0183 | 0.0248 | 0.0311 | 0.0247 | 1.95 |
| Tl a | 0.0064 | 0.2661 | 0.2829 | 0.0251 | 0.0281 | 0.0354 | 0.0295 | 2.33 |
| Tl a | 0.0039 | 0.7611 | 0.2173 | 0.0251 | 0.0281 | 0.0355 | 0.0296 | 2.33 |

| T (K) | Mean U of S | Mean U of Sn | Mean U of Gd | Mean U of Tl |
| --- | --- | --- | --- | --- |
| 0 | 0.0029 | 0.0015 | 0.0011 | 0.0022 |
| 100 | 0.0048 | 0.0037 | 0.0025 | 0.0092 |
| 200 | 0.0080 | 0.0069 | 0.0046 | 0.0181 |
| 300 | 0.0116 | 0.0102 | 0.0068 | 0.0271 |
| 400 | 0.0152 | 0.0136 | 0.0091 | 0.0361 |
| 600 | 0.0225 | 0.0203 | 0.0135 | 0.0541 |
| 900 | 0.0336 | 0.0304 | 0.0203 | 0.0812 |

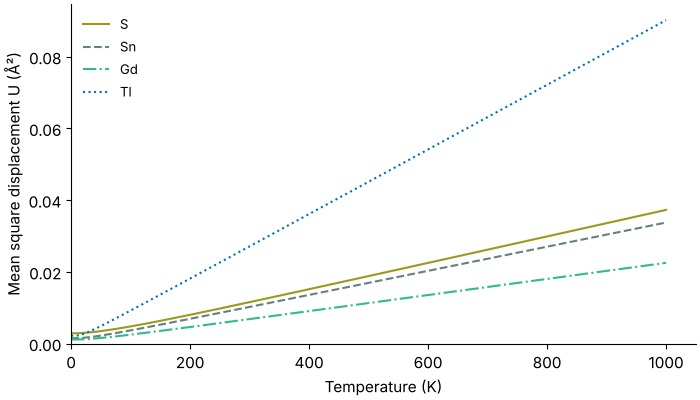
The harmonic mean square displacement along one direction in S2, averaged over directions and over each element's atoms. What remains at 0 K is zero-point motion.

#### The strongest X-ray line, worked through

For 0 3 −4, d = 3.4078 Å, so 2θ = 26.13° and sin θ/λ = 0.1467 per Å. Each element's sum is over its atoms in the calculated cell of 56, and holds their phases and thermal factors.

| Element | f (electrons) | Sum, real part | Imaginary part |
| --- | --- | --- | --- |
| S | 12.69 | 9.393 | −4.266 |
| Sn | 43.51 | −6.889 | 1.761 |
| Gd | 56.19 | −7.066 | −1.501 |
| Tl | 73.17 | −4.902 | −2.914 |

Adding f times each sum gives |F| = 975.9 electrons. The line's strength is |F|² times the number of equivalent reflections, 2, times the Lorentz and polarisation factor (1 + cos²2θ)/(sin²θ·cos θ) = 36.3. Neutrons have the same form without the factor 1 + cos²2θ.

#### Lines

From 2θ = 3.1° to 70°, 386 distinct reflections reach 1% of the strongest for X-rays or for neutrons. These are the 150 strongest. Reflections that overlap are listed apart.

| h k l | d (Å) | 2θ (°) | Equivalents | X-ray F (electrons) | X-ray strength (strongest = 100) | Neutron F (fm) | Neutron strength (strongest = 100) |
| --- | --- | --- | --- | --- | --- | --- | --- |
| 0 1 −2 | 9.2280 | 9.58 | 2 | 76.0 | 4.8 | 8.5 | 2.6 |
| 0 1 2 | 9.2253 | 9.58 | 2 | 75.8 | 4.7 | 8.5 | 2.6 |
| 0 0 4 | 7.9883 | 11.07 | 2 | 101.4 | 6.3 | 10.9 | 3.2 |
| 0 2 0 | 5.6509 | 15.67 | 2 | 178.3 | 9.6 | 20.6 | 5.7 |
| 0 2 −4 | 4.6140 | 19.22 | 2 | 415.5 | 34.4 | 40.5 | 14.7 |
| 0 2 4 | 4.6127 | 19.23 | 2 | 417.5 | 34.7 | 40.7 | 14.8 |
| 0 0 8 | 3.9941 | 22.24 | 2 | 740.2 | 80.7 | 85.0 | 48.7 |
| 0 2 −6 | 3.8762 | 22.92 | 2 | 237.3 | 7.8 | 25.0 | 4.0 |
| 0 2 6 | 3.8751 | 22.93 | 2 | 243.4 | 8.2 | 25.8 | 4.2 |
| 1 0 0 | 3.8231 | 23.25 | 2 | 573.8 | 44.2 | 47.7 | 14.1 |
| 0 1 −8 | 3.7662 | 23.60 | 2 | 608.8 | 48.2 | 60.5 | 22.0 |
| 0 1 8 | 3.7655 | 23.61 | 2 | 607.4 | 48.0 | 60.2 | 21.8 |
| 0 3 −4 | 3.4078 | 26.13 | 2 | 975.9 | 100.0 | 111.3 | 61.2 |
| 0 3 4 | 3.4070 | 26.13 | 2 | 974.6 | 99.7 | 111.4 | 61.3 |
| 1 1 −4 | 3.2992 | 27.00 | 2 | 710.1 | 49.4 | 84.1 | 32.8 |
| −1 1 4 | 3.2990 | 27.01 | 2 | 708.5 | 49.2 | 83.8 | 32.6 |
| 1 −1 4 | 3.2978 | 27.02 | 2 | 710.3 | 49.4 | 84.1 | 32.8 |
| 1 1 4 | 3.2974 | 27.02 | 2 | 709.2 | 49.2 | 83.9 | 32.7 |
| 0 2 −8 | 3.2621 | 27.32 | 2 | 237.7 | 5.4 | 38.7 | 6.8 |
| 0 2 8 | 3.2612 | 27.33 | 2 | 243.4 | 5.7 | 39.2 | 7.0 |
| 1 −2 0 | 3.1666 | 28.16 | 2 | 542.4 | 26.4 | 61.0 | 15.9 |
| 1 2 0 | 3.1664 | 28.16 | 2 | 543.8 | 26.5 | 61.2 | 16.1 |
| 1 2 −2 | 3.1064 | 28.72 | 2 | 216.2 | 4.0 | 40.6 | 6.8 |
| −1 2 2 | 3.1064 | 28.72 | 2 | 218.3 | 4.1 | 40.9 | 6.9 |
| 1 −2 2 | 3.1059 | 28.72 | 2 | 216.6 | 4.0 | 40.7 | 6.8 |
| 1 2 2 | 3.1056 | 28.72 | 2 | 220.6 | 4.2 | 41.3 | 7.0 |
| 0 1 −10 | 3.0750 | 29.01 | 2 | 242.7 | 5.0 | 48.6 | 9.6 |
| 0 1 10 | 3.0745 | 29.02 | 2 | 241.0 | 4.9 | 48.2 | 9.4 |
| 1 2 −4 | 2.9443 | 30.33 | 2 | 370.2 | 10.5 | 36.0 | 4.8 |
| −1 2 4 | 2.9441 | 30.34 | 2 | 375.7 | 10.8 | 36.8 | 5.0 |
| 1 −2 4 | 2.9434 | 30.34 | 2 | 370.5 | 10.5 | 36.0 | 4.8 |
| 1 2 4 | 2.9429 | 30.35 | 2 | 375.9 | 10.8 | 36.7 | 5.0 |
| 0 4 0 | 2.8255 | 31.64 | 2 | 404.4 | 11.4 | 36.7 | 4.6 |
| 0 4 −2 | 2.7824 | 32.14 | 2 | 321.3 | 7.0 | 51.7 | 8.9 |
| 0 4 2 | 2.7822 | 32.15 | 2 | 328.4 | 7.3 | 52.5 | 9.2 |
| 0 3 −8 | 2.7410 | 32.64 | 2 | 353.6 | 8.2 | 62.8 | 12.8 |
| 0 3 8 | 2.7401 | 32.65 | 2 | 360.1 | 8.5 | 63.7 | 13.2 |
| 1 2 −6 | 2.7225 | 32.87 | 2 | 272.1 | 4.8 | 46.4 | 6.9 |
| −1 2 6 | 2.7222 | 32.87 | 2 | 283.4 | 5.2 | 48.1 | 7.4 |
| 1 −2 6 | 2.7213 | 32.89 | 2 | 272.4 | 4.8 | 46.5 | 6.9 |
| 1 2 6 | 2.7208 | 32.89 | 2 | 279.8 | 5.0 | 47.6 | 7.3 |
| 1 1 −8 | 2.6838 | 33.36 | 2 | 807.3 | 40.6 | 119.6 | 44.6 |
| −1 1 8 | 2.6836 | 33.36 | 2 | 805.4 | 40.4 | 119.3 | 44.4 |
| 1 −1 8 | 2.6822 | 33.38 | 2 | 807.5 | 40.5 | 119.6 | 44.6 |
| 1 1 8 | 2.6819 | 33.38 | 2 | 807.1 | 40.5 | 119.5 | 44.5 |
| 0 4 −4 | 2.6640 | 33.61 | 2 | 468.5 | 13.4 | 77.8 | 18.6 |
| 0 4 4 | 2.6635 | 33.62 | 2 | 475.0 | 13.8 | 78.7 | 19.0 |
| 0 1 −12 | 2.5920 | 34.58 | 2 | 298.9 | 5.1 | 37.3 | 4.1 |
| 0 1 12 | 2.5916 | 34.58 | 2 | 300.2 | 5.2 | 37.4 | 4.1 |
| 1 3 −4 | 2.5441 | 35.25 | 2 | 647.0 | 23.1 | 89.8 | 22.7 |
| −1 3 4 | 2.5440 | 35.25 | 2 | 645.7 | 23.0 | 89.6 | 22.6 |
| 1 −3 4 | 2.5436 | 35.26 | 2 | 647.4 | 23.1 | 89.8 | 22.7 |
| 1 3 4 | 2.5431 | 35.26 | 2 | 646.4 | 23.0 | 89.7 | 22.6 |
| 0 4 −6 | 2.4963 | 35.95 | 2 | 331.5 | 5.8 | 58.5 | 9.3 |
| 0 4 6 | 2.4956 | 35.96 | 2 | 318.5 | 5.4 | 56.6 | 8.7 |
| 1 2 −8 | 2.4821 | 36.16 | 2 | 552.6 | 15.9 | 90.9 | 22.2 |
| −1 2 8 | 2.4818 | 36.16 | 2 | 549.6 | 15.8 | 90.3 | 21.9 |
| 1 −2 8 | 2.4809 | 36.18 | 2 | 552.1 | 15.9 | 90.9 | 22.2 |
| 1 2 8 | 2.4804 | 36.18 | 2 | 550.7 | 15.8 | 90.5 | 22.0 |
| 0 2 −12 | 2.4090 | 37.30 | 2 | 797.2 | 31.0 | 109.8 | 30.6 |
| 0 2 12 | 2.4085 | 37.31 | 2 | 795.4 | 30.8 | 109.7 | 30.5 |
| 1 −4 0 | 2.2723 | 39.63 | 2 | 865.7 | 32.0 | 133.0 | 40.3 |
| 1 4 0 | 2.2722 | 39.63 | 2 | 866.9 | 32.0 | 133.2 | 40.4 |
| 1 −4 4 | 2.1855 | 41.27 | 2 | 316.5 | 3.9 | 47.4 | 4.8 |
| 1 1 −12 | 2.1460 | 42.07 | 2 | 343.8 | 4.4 | 50.6 | 5.2 |
| −1 1 12 | 2.1458 | 42.07 | 2 | 341.3 | 4.3 | 50.0 | 5.1 |
| 1 −1 12 | 2.1448 | 42.10 | 2 | 340.6 | 4.3 | 50.2 | 5.1 |
| 1 1 12 | 2.1445 | 42.10 | 2 | 336.4 | 4.2 | 49.3 | 5.0 |
| 1 3 −10 | 2.0555 | 44.02 | 2 | 336.5 | 3.8 | 58.9 | 6.6 |
| −1 3 10 | 2.0552 | 44.03 | 2 | 339.6 | 3.9 | 59.0 | 6.6 |
| 1 −3 10 | 2.0547 | 44.04 | 2 | 334.8 | 3.8 | 58.6 | 6.5 |
| 1 3 10 | 2.0542 | 44.05 | 2 | 336.9 | 3.8 | 58.6 | 6.5 |
| 1 2 −12 | 2.0386 | 44.40 | 2 | 662.2 | 14.5 | 83.5 | 13.0 |
| −1 2 12 | 2.0384 | 44.41 | 2 | 663.7 | 14.6 | 84.0 | 13.1 |
| 1 −2 12 | 2.0376 | 44.42 | 2 | 664.3 | 14.6 | 83.9 | 13.1 |
| 1 2 12 | 2.0372 | 44.43 | 2 | 665.9 | 14.6 | 84.3 | 13.2 |
| 1 4 −8 | 1.9755 | 45.90 | 2 | 536.9 | 8.8 | 91.1 | 14.6 |
| −1 4 8 | 1.9752 | 45.91 | 2 | 529.7 | 8.6 | 90.0 | 14.2 |
| 1 −4 8 | 1.9749 | 45.91 | 2 | 534.6 | 8.8 | 90.8 | 14.5 |
| 1 4 8 | 1.9744 | 45.93 | 2 | 528.9 | 8.6 | 89.9 | 14.2 |
| 0 5 −8 | 1.9675 | 46.10 | 2 | 602.8 | 11.0 | 78.6 | 10.8 |
| 0 5 8 | 1.9669 | 46.11 | 2 | 599.6 | 10.9 | 77.9 | 10.6 |
| 0 1 −16 | 1.9667 | 46.12 | 2 | 551.4 | 9.2 | 82.1 | 11.7 |
| 0 1 16 | 1.9665 | 46.12 | 2 | 552.9 | 9.3 | 82.2 | 11.8 |
| 0 3 −14 | 1.9523 | 46.48 | 2 | 443.9 | 5.9 | 72.5 | 9.0 |
| 0 3 14 | 1.9518 | 46.49 | 2 | 451.9 | 6.1 | 73.8 | 9.4 |
| 0 4 −12 | 1.9381 | 46.84 | 2 | 537.7 | 8.5 | 78.3 | 10.4 |
| 0 4 12 | 1.9375 | 46.85 | 2 | 540.3 | 8.5 | 78.6 | 10.5 |
| 2 0 0 | 1.9115 | 47.53 | 2 | 1397.6 | 55.4 | 245.7 | 100.0 |
| 1 3 −12 | 1.8907 | 48.08 | 2 | 317.4 | 2.8 | 61.6 | 6.2 |
| 1 5 −4 | 1.8907 | 48.09 | 2 | 415.1 | 4.8 | 76.7 | 9.5 |
| −1 5 4 | 1.8905 | 48.09 | 2 | 410.6 | 4.7 | 75.9 | 9.4 |
| 1 −5 4 | 1.8905 | 48.09 | 2 | 417.4 | 4.8 | 77.1 | 9.6 |
| −1 3 12 | 1.8904 | 48.09 | 2 | 316.1 | 2.8 | 61.0 | 6.0 |
| 1 5 4 | 1.8902 | 48.10 | 2 | 413.7 | 4.7 | 76.4 | 9.5 |
| 1 −3 12 | 1.8899 | 48.11 | 2 | 316.2 | 2.8 | 61.6 | 6.1 |
| 1 3 12 | 1.8894 | 48.12 | 2 | 316.9 | 2.8 | 61.2 | 6.1 |
| 0 6 0 | 1.8836 | 48.28 | 2 | 712.0 | 13.9 | 95.4 | 14.7 |
| 0 2 −16 | 1.8831 | 48.29 | 2 | 517.1 | 7.3 | 91.7 | 13.6 |
| 0 2 16 | 1.8828 | 48.30 | 2 | 516.4 | 7.3 | 91.9 | 13.6 |
| 0 6 −6 | 1.7760 | 51.41 | 2 | 376.1 | 3.4 | 67.8 | 6.7 |
| 0 6 6 | 1.7757 | 51.42 | 2 | 391.9 | 3.6 | 69.6 | 7.0 |
| 1 0 −16 | 1.7706 | 51.58 | 2 | 539.3 | 6.8 | 75.7 | 8.3 |
| 1 0 16 | 1.7696 | 51.61 | 2 | 540.1 | 6.9 | 75.7 | 8.3 |
| 1 5 −8 | 1.7496 | 52.24 | 2 | 529.6 | 6.4 | 63.3 | 5.7 |
| −1 5 8 | 1.7493 | 52.25 | 2 | 534.7 | 6.5 | 64.5 | 5.9 |
| 1 −5 8 | 1.7492 | 52.26 | 2 | 529.1 | 6.4 | 63.2 | 5.6 |
| 1 5 8 | 1.7488 | 52.27 | 2 | 536.6 | 6.6 | 64.8 | 5.9 |
| 2 0 −8 | 1.7247 | 53.06 | 2 | 571.7 | 7.2 | 80.7 | 9.0 |
| 2 0 8 | 1.7238 | 53.08 | 2 | 573.2 | 7.2 | 81.0 | 9.0 |
| 0 6 −8 | 1.7039 | 53.75 | 2 | 398.8 | 3.4 | 62.4 | 5.3 |
| 0 6 8 | 1.7035 | 53.77 | 2 | 391.1 | 3.3 | 61.2 | 5.1 |
| 2 3 −4 | 1.6673 | 55.03 | 2 | 751.6 | 11.5 | 103.0 | 13.8 |
| −2 3 4 | 1.6673 | 55.03 | 2 | 748.5 | 11.4 | 102.9 | 13.8 |
| 2 −3 4 | 1.6670 | 55.04 | 2 | 750.3 | 11.4 | 102.7 | 13.7 |
| 2 3 4 | 1.6668 | 55.05 | 2 | 751.0 | 11.4 | 103.0 | 13.8 |
| 0 6 −10 | 1.6229 | 56.67 | 2 | 385.6 | 2.8 | 74.3 | 6.9 |
| 0 6 10 | 1.6225 | 56.69 | 2 | 387.1 | 2.8 | 74.6 | 6.9 |
| 1 0 −18 | 1.6105 | 57.15 | 2 | 415.2 | 3.2 | 90.3 | 10.0 |
| 1 0 18 | 1.6097 | 57.18 | 2 | 413.4 | 3.2 | 90.1 | 9.9 |
| 0 7 −4 | 1.5827 | 58.25 | 2 | 535.8 | 5.1 | 101.6 | 12.3 |
| 0 7 4 | 1.5825 | 58.26 | 2 | 527.5 | 5.0 | 100.3 | 12.0 |
| 0 1 −20 | 1.5820 | 58.28 | 2 | 557.6 | 5.5 | 99.4 | 11.7 |
| 0 1 20 | 1.5819 | 58.28 | 2 | 557.8 | 5.5 | 99.4 | 11.7 |
| 2 4 −4 | 1.5532 | 59.46 | 2 | 356.1 | 2.2 | 73.1 | 6.2 |
| −2 4 4 | 1.5532 | 59.46 | 2 | 360.2 | 2.2 | 73.9 | 6.3 |
| 2 −4 4 | 1.5530 | 59.47 | 2 | 354.1 | 2.1 | 72.7 | 6.1 |
| 2 4 4 | 1.5528 | 59.48 | 2 | 360.3 | 2.2 | 73.8 | 6.3 |
| 2 2 −12 | 1.4978 | 61.90 | 2 | 614.4 | 5.9 | 100.0 | 10.8 |
| −2 2 12 | 1.4977 | 61.90 | 2 | 612.7 | 5.9 | 99.9 | 10.8 |
| 2 −2 12 | 1.4970 | 61.94 | 2 | 617.9 | 5.9 | 100.7 | 11.0 |
| 0 5 −16 | 1.4968 | 61.94 | 2 | 451.2 | 3.2 | 73.6 | 5.9 |
| 2 2 12 | 1.4968 | 61.94 | 2 | 616.8 | 5.9 | 100.6 | 11.0 |
| 0 5 16 | 1.4964 | 61.96 | 2 | 440.7 | 3.0 | 71.9 | 5.6 |
| 1 5 −16 | 1.3940 | 67.09 | 2 | 450.4 | 2.7 | 76.5 | 5.7 |
| −1 5 16 | 1.3937 | 67.11 | 2 | 447.6 | 2.6 | 76.3 | 5.6 |
| 1 −5 16 | 1.3936 | 67.11 | 2 | 452.0 | 2.7 | 76.9 | 5.7 |
| 1 5 16 | 1.3932 | 67.13 | 2 | 450.0 | 2.6 | 76.7 | 5.7 |
| 1 3 −20 | 1.3732 | 68.25 | 2 | 559.9 | 4.0 | 94.5 | 8.4 |
| −1 3 20 | 1.3729 | 68.26 | 2 | 553.1 | 3.9 | 93.1 | 8.2 |
| 1 −3 20 | 1.3726 | 68.28 | 2 | 561.4 | 4.0 | 94.7 | 8.5 |
| 1 3 20 | 1.3723 | 68.29 | 2 | 556.6 | 3.9 | 93.7 | 8.3 |
| 2 1 −16 | 1.3712 | 68.36 | 2 | 443.4 | 2.5 | 76.6 | 5.5 |
| −2 1 16 | 1.3711 | 68.36 | 2 | 443.6 | 2.5 | 76.5 | 5.5 |
| 2 −1 16 | 1.3703 | 68.41 | 2 | 443.6 | 2.5 | 76.5 | 5.5 |
| 2 1 16 | 1.3702 | 68.41 | 2 | 446.0 | 2.5 | 76.8 | 5.6 |
| 2 4 −12 | 1.3613 | 68.93 | 2 | 430.9 | 2.3 | 72.5 | 4.9 |
| −2 4 12 | 1.3611 | 68.93 | 2 | 431.4 | 2.3 | 72.5 | 4.9 |
| 2 −4 12 | 1.3607 | 68.96 | 2 | 432.0 | 2.3 | 72.7 | 4.9 |
| 2 4 12 | 1.3604 | 68.98 | 2 | 436.1 | 2.4 | 73.3 | 5.0 |

### Limits

As a test, six supercells were drawn from the harmonic phonons' own distribution of displacements, with zero-point motion. This is the rms force that the harmonic constants miss in them, as a share of the whole, at the first of 100, 300 and 600 K where it passes 40%. The test's supercell is smaller than the phonons', and has harmonic constants of its own. A large share need not shift an element's mean frequency much.

| T (K) | All atoms of S2 | S | Sn | Gd | Tl |
| --- | --- | --- | --- | --- | --- |
| 300 | 23% | 22% | 23% | 23% | 41% |

Texture, absorption, anomalous scattering and diffuse scattering are left out. The neutron pattern is the nuclei's alone, with no magnetic lines. Neutrons are strongly absorbed by natural Gd, and that absorption is left out. For Tl in S2 41% of the rms force isn't harmonic at 300 K, so that element's motion is rough from there. No separate long-range electric term is added to the phonons, so the splitting of longitudinal from transverse optical modes is missing at Γ and rough near it.

DFT did not finish relaxing S2, so its peaks' angles, and their shifts in the learned potential's cell, are for a cell that isn't at DFT's minimum.



Relaxed in the learned potential, S2 has the same structure as S16, with no atom over 0.01 Å from its counterpart. So the thermal motion and expansion here are that one structure's, and can't tell those polymorphs apart.

Relaxed in the learned potential, S2 has the same structure as S1 and S16, with no atom over 0.01 Å from its counterpart. So the thermal motion and expansion here are that one structure's, and can't tell those polymorphs apart.

Further known sources of error: the mesh of k-points or wave vectors.

## Local structure and the atoms' vibrations of polymorph S2

The phonons here are calculated in the learned interatomic potential that was used for the structure search.

Total scattering and X-ray absorption fine structure see distances between atoms, blurred by vibration. Neighbours tend to move together, so the blur is less than their separate motions would give. For two atoms joined by the unit vector d, the mean square relative displacement is σ² = d·U₁·d + d·U₂·d − 2⟨(d·u₁)(d·u₂)⟩, where U is an atom's own mean square displacement and the last term is summed over all the phonons with their phases.

### Polymorph S2

The phonons are the learned potential's, from a supercell of 1680 atoms and a mesh of 20×6×2 wave vectors. Distances are those of its static structure, with no thermal expansion.

#### Near contacts

Each row is a set of contacts that symmetry makes equal, in the first shell of its two elements. Two elements are listed if their shortest distance is within 1.25 times the larger of their nearest-neighbour distances. A shell ends at the widest gap in their distances that begins within 1.35 times the shortest. σ² is in Å². The last column is the share of the two atoms' separate motion at 300 K that their moving together removes.

| Pair | Length (Å) | In the primitive cell | σ² at 20 K | σ² at 100 K | σ² at 200 K | σ² at 300 K | σ² at 450 K | σ² at 600 K | Correlation |
| --- | --- | --- | --- | --- | --- | --- | --- | --- | --- |
| Sn–S | 2.367 | 2 | 0.0019 | 0.0020 | 0.0024 | 0.0030 | 0.0040 | 0.0052 | 92% |
| Sn–S | 2.367 | 2 | 0.0019 | 0.0020 | 0.0024 | 0.0030 | 0.0040 | 0.0052 | 92% |
| Sn–S | 2.370 | 2 | 0.0018 | 0.0019 | 0.0022 | 0.0027 | 0.0037 | 0.0047 | 87% |
| Sn–S | 2.370 | 2 | 0.0018 | 0.0019 | 0.0022 | 0.0027 | 0.0037 | 0.0047 | 87% |
| Sn–S | 2.435 | 4 | 0.0021 | 0.0022 | 0.0026 | 0.0034 | 0.0046 | 0.0060 | 86% |
| Sn–S | 2.435 | 4 | 0.0021 | 0.0022 | 0.0026 | 0.0034 | 0.0046 | 0.0060 | 86% |
| Sn–S | 2.473 | 2 | 0.0022 | 0.0023 | 0.0029 | 0.0038 | 0.0053 | 0.0069 | 75% |
| Sn–S | 2.473 | 2 | 0.0022 | 0.0023 | 0.0029 | 0.0038 | 0.0053 | 0.0069 | 75% |
| Sn–S | 2.542 | 4 | 0.0026 | 0.0028 | 0.0038 | 0.0051 | 0.0072 | 0.0094 | 67% |
| Sn–S | 2.542 | 4 | 0.0026 | 0.0028 | 0.0038 | 0.0051 | 0.0072 | 0.0094 | 67% |
| Sn–S | 2.564 | 2 | 0.0026 | 0.0029 | 0.0040 | 0.0053 | 0.0076 | 0.0099 | 63% |
| Sn–S | 2.564 | 2 | 0.0026 | 0.0029 | 0.0040 | 0.0053 | 0.0076 | 0.0099 | 63% |
| Sn–S | 2.568 | 4 | 0.0026 | 0.0029 | 0.0040 | 0.0054 | 0.0077 | 0.0101 | 63% |
| Sn–S | 2.568 | 4 | 0.0026 | 0.0029 | 0.0040 | 0.0054 | 0.0077 | 0.0101 | 63% |
| Gd–S | 2.778 | 4 | 0.0027 | 0.0032 | 0.0045 | 0.0062 | 0.0089 | 0.0117 | 51% |
| Gd–S | 2.778 | 4 | 0.0027 | 0.0032 | 0.0045 | 0.0062 | 0.0089 | 0.0117 | 51% |
| Gd–S | 2.791 | 4 | 0.0028 | 0.0033 | 0.0049 | 0.0068 | 0.0097 | 0.0128 | 50% |
| Gd–S | 2.791 | 4 | 0.0028 | 0.0033 | 0.0049 | 0.0068 | 0.0097 | 0.0128 | 50% |
| Gd–S | 2.807 | 4 | 0.0029 | 0.0033 | 0.0048 | 0.0066 | 0.0094 | 0.0124 | 58% |
| Gd–S | 2.807 | 4 | 0.0029 | 0.0033 | 0.0048 | 0.0066 | 0.0094 | 0.0124 | 58% |
| Gd–S | 2.845 | 4 | 0.0028 | 0.0033 | 0.0048 | 0.0066 | 0.0095 | 0.0124 | 53% |
| Gd–S | 2.845 | 4 | 0.0028 | 0.0033 | 0.0048 | 0.0066 | 0.0095 | 0.0124 | 53% |
| Gd–S | 2.865 | 4 | 0.0029 | 0.0034 | 0.0050 | 0.0069 | 0.0099 | 0.0130 | 48% |
| Gd–S | 2.865 | 4 | 0.0029 | 0.0034 | 0.0050 | 0.0069 | 0.0099 | 0.0130 | 48% |
| Gd–S | 2.875 | 4 | 0.0032 | 0.0039 | 0.0058 | 0.0081 | 0.0118 | 0.0155 | 52% |
| Gd–S | 2.876 | 4 | 0.0032 | 0.0039 | 0.0058 | 0.0081 | 0.0118 | 0.0155 | 52% |
| Gd–S | 2.903 | 2 | 0.0028 | 0.0036 | 0.0055 | 0.0077 | 0.0112 | 0.0147 | 47% |
| Gd–S | 2.903 | 2 | 0.0028 | 0.0036 | 0.0055 | 0.0077 | 0.0112 | 0.0147 | 47% |
| Gd–S | 2.925 | 2 | 0.0031 | 0.0039 | 0.0059 | 0.0082 | 0.0119 | 0.0156 | 45% |
| Gd–S | 2.925 | 2 | 0.0031 | 0.0039 | 0.0058 | 0.0082 | 0.0119 | 0.0156 | 45% |
| Gd–S | 3.052 | 2 | 0.0048 | 0.0071 | 0.0121 | 0.0176 | 0.0260 | 0.0345 | 22% |
| Gd–S | 3.052 | 2 | 0.0048 | 0.0071 | 0.0122 | 0.0176 | 0.0260 | 0.0345 | 22% |
| Gd–S | 3.164 | 2 | 0.0052 | 0.0082 | 0.0144 | 0.0210 | 0.0310 | 0.0412 | 4% |
| Gd–S | 3.164 | 2 | 0.0052 | 0.0082 | 0.0144 | 0.0210 | 0.0310 | 0.0412 | 4% |
| Tl–S | 3.020 | 4 | 0.0051 | 0.0090 | 0.0159 | 0.0233 | 0.0346 | 0.0459 | 60% |
| Tl–S | 3.020 | 4 | 0.0051 | 0.0090 | 0.0160 | 0.0234 | 0.0346 | 0.0460 | 60% |
| Tl–S | 3.046 | 2 | 0.0038 | 0.0065 | 0.0111 | 0.0161 | 0.0238 | 0.0315 | 40% |
| Tl–S | 3.046 | 2 | 0.0038 | 0.0065 | 0.0111 | 0.0161 | 0.0238 | 0.0316 | 40% |
| Tl–S | 3.147 | 4 | 0.0047 | 0.0098 | 0.0178 | 0.0261 | 0.0388 | 0.0516 | 29% |
| Tl–S | 3.148 | 4 | 0.0047 | 0.0098 | 0.0178 | 0.0262 | 0.0388 | 0.0516 | 29% |
| Tl–S | 3.175 | 2 | 0.0039 | 0.0075 | 0.0134 | 0.0195 | 0.0288 | 0.0383 | 46% |
| Tl–S | 3.175 | 2 | 0.0039 | 0.0075 | 0.0134 | 0.0195 | 0.0288 | 0.0383 | 46% |
| Tl–S | 3.201 | 4 | 0.0048 | 0.0094 | 0.0170 | 0.0250 | 0.0371 | 0.0493 | 36% |
| Tl–S | 3.201 | 4 | 0.0048 | 0.0094 | 0.0170 | 0.0250 | 0.0371 | 0.0492 | 36% |
| Tl–S | 3.300 | 2 | 0.0062 | 0.0117 | 0.0214 | 0.0315 | 0.0469 | 0.0624 | 42% |
| Tl–S | 3.300 | 2 | 0.0062 | 0.0118 | 0.0215 | 0.0316 | 0.0470 | 0.0625 | 42% |
| Tl–S | 3.346 | 4 | 0.0052 | 0.0116 | 0.0214 | 0.0315 | 0.0469 | 0.0623 | 17% |
| Tl–S | 3.346 | 4 | 0.0052 | 0.0116 | 0.0214 | 0.0315 | 0.0468 | 0.0623 | 17% |
| Tl–S | 3.738 | 2 | 0.0054 | 0.0141 | 0.0265 | 0.0392 | 0.0585 | 0.0777 | 9% |
| Tl–S | 3.738 | 2 | 0.0054 | 0.0141 | 0.0265 | 0.0392 | 0.0584 | 0.0777 | 9% |
| Tl–S | 4.072 | 4 | 0.0085 | 0.0235 | 0.0450 | 0.0669 | 0.1000 | 0.1331 | −11% |
| Tl–S | 4.075 | 4 | 0.0085 | 0.0236 | 0.0451 | 0.0671 | 0.1003 | 0.1335 | −11% |
| Tl–Tl | 3.662 | 2 | 0.0040 | 0.0124 | 0.0242 | 0.0361 | 0.0540 | 0.0719 | 42% |
| Tl–Tl | 3.662 | 2 | 0.0040 | 0.0124 | 0.0241 | 0.0360 | 0.0540 | 0.0719 | 42% |
| Tl–Tl | 3.781 | 2 | 0.0041 | 0.0125 | 0.0243 | 0.0363 | 0.0544 | 0.0725 | 27% |
| Tl–Tl | 3.781 | 2 | 0.0041 | 0.0125 | 0.0243 | 0.0364 | 0.0544 | 0.0725 | 27% |
| Tl–Tl | 3.781 | 2 | 0.0043 | 0.0135 | 0.0264 | 0.0394 | 0.0590 | 0.0786 | 30% |
| Tl–Tl | 3.781 | 2 | 0.0043 | 0.0135 | 0.0264 | 0.0394 | 0.0589 | 0.0785 | 30% |
| Tl–Tl | 4.340 | 2 | 0.0046 | 0.0151 | 0.0296 | 0.0443 | 0.0663 | 0.0884 | 19% |
| Tl–Tl | 4.341 | 2 | 0.0046 | 0.0151 | 0.0297 | 0.0444 | 0.0664 | 0.0885 | 19% |

Where a shell is narrow, a measurement sees its thermal σ² and the static variance of its lengths added together. By kind, and split at any gap of over 0.2 Å, these are:

| Pair | Contacts in the primitive cell | Mean length (Å) | Static variance (Å²) | Thermal σ² at 20 K (Å²) | At 300 K | Range of lengths (Å) | Range of σ² at 300 K |
| --- | --- | --- | --- | --- | --- | --- | --- |
| Sn–S | 40 | 2.486 | 0.0059 | 0.0023 | 0.0043 | 2.367 to 2.568 | 0.0027 to 0.0054 |
| Gd–S | 64 | 2.873 | 0.0101 | 0.0032 | 0.0085 | 2.778 to 3.164 | 0.0062 to 0.0210 |
| Tl–S from 3.02 Å | 44 | 3.177 | 0.0129 | 0.0049 | 0.0254 | 3.020 to 3.346 | 0.0161 to 0.0316 |
| Tl–S from 3.74 Å | 4 | 3.738 | 0.0000 | 0.0054 | 0.0392 | 3.738 to 3.738 | 0.0392 to 0.0392 |
| Tl–S from 4.07 Å | 8 | 4.074 | 0.0000 | 0.0085 | 0.0670 | 4.072 to 4.075 | 0.0669 to 0.0671 |
| Tl–Tl from 3.66 Å | 12 | 3.741 | 0.0031 | 0.0041 | 0.0373 | 3.662 to 3.781 | 0.0360 to 0.0394 |
| Tl–Tl from 4.34 Å | 4 | 4.341 | 0.0000 | 0.0046 | 0.0443 | 4.340 to 4.341 | 0.0443 to 0.0444 |

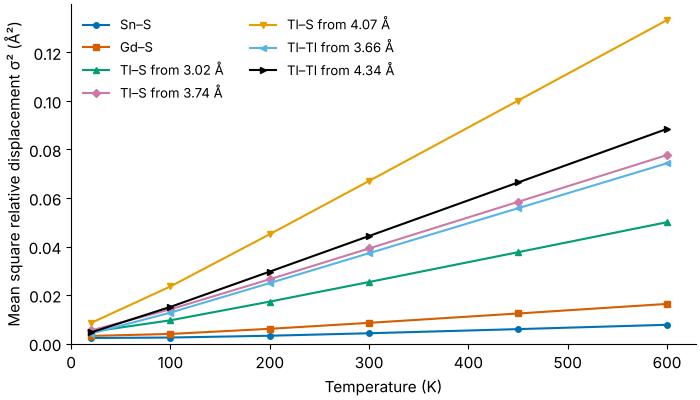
The mean σ² of each kind of near contact in S2. A stiff bond has a small value that rises slowly.

#### Pair distribution

Every pair within 13.5 Å adds a Gaussian of variance σ² at its distance. With ρᵢⱼ(r) the pairs of two elements per Å and per atom, each counted from both of its atoms, ρ the atoms per Å³ and w an element's weight, G(r) = Σ wᵢ·wⱼ·ρᵢⱼ(r)/(⟨w⟩²·r) − 4πr·ρ. Here ρ = 1/23.825. For X-rays w is taken as the atomic number, and for neutrons it is the natural element's scattering length in pymatgen's table. At 300 K, in 1/Å²:

| r (Å) | X-rays | neutrons |
| --- | --- | --- |
| 1.20 | −0.63 | −0.63 |
| 1.30 | −0.69 | −0.69 |
| 1.40 | −0.74 | −0.74 |
| 1.50 | −0.79 | −0.79 |
| 1.60 | −0.84 | −0.84 |
| 1.70 | −0.90 | −0.90 |
| 1.80 | −0.95 | −0.95 |
| 1.90 | −1.00 | −1.00 |
| 2.00 | −1.05 | −1.05 |
| 2.10 | −1.11 | −1.11 |
| 2.20 | −1.16 | −1.15 |
| 2.30 | −0.93 | −0.83 |
| 2.40 | −0.22 | 0.16 |
| 2.50 | −0.17 | 0.25 |
| 2.60 | −0.51 | −0.22 |
| 2.70 | −0.43 | −0.27 |
| 2.80 | 0.80 | 1.09 |
| 2.90 | 0.65 | 0.94 |
| 3.00 | −0.17 | 0.07 |
| 3.10 | −0.36 | −0.07 |
| 3.20 | −0.43 | −0.08 |
| 3.30 | −0.61 | −0.28 |
| 3.40 | −0.72 | −0.44 |
| 3.50 | −0.65 | −0.48 |
| 3.60 | −0.21 | −0.17 |
| 3.70 | 1.20 | 0.99 |
| 3.80 | 2.21 | 1.76 |
| 3.90 | 1.16 | 0.81 |
| 4.00 | 0.79 | 0.45 |
| 4.10 | 1.85 | 1.27 |
| 4.20 | 2.27 | 1.57 |
| 4.30 | 0.77 | 0.36 |
| 4.40 | −0.49 | −0.61 |
| 4.50 | −0.94 | −0.93 |
| 4.60 | −1.17 | −1.12 |
| 4.70 | −1.06 | −1.00 |
| 4.80 | −0.56 | −0.49 |
| 4.90 | −0.04 | 0.00 |
| 5.00 | 0.21 | 0.19 |
| 5.10 | −0.13 | −0.13 |
| 5.20 | −0.61 | −0.53 |
| 5.30 | −0.72 | −0.59 |
| 5.40 | −0.24 | −0.27 |
| 5.50 | 0.42 | 0.20 |
| 5.60 | 0.65 | 0.43 |
| 5.70 | 0.23 | 0.10 |
| 5.80 | −0.10 | −0.17 |
| 5.90 | 0.06 | 0.09 |
| 6.00 | 0.45 | 0.65 |
| 6.10 | 0.59 | 0.90 |
| 6.20 | 0.41 | 0.80 |
| 6.30 | −0.11 | 0.37 |
| 6.40 | −0.78 | −0.33 |
| 6.50 | −1.00 | −0.66 |
| 6.60 | −0.64 | −0.44 |
| 6.70 | 0.26 | 0.23 |
| 6.80 | 0.79 | 0.65 |
| 6.90 | 0.03 | 0.06 |
| 7.00 | −1.02 | −0.89 |
| 7.10 | −1.48 | −1.45 |
| 7.20 | −1.20 | −1.37 |
| 7.30 | −0.64 | −0.99 |
| 7.40 | −0.31 | −0.70 |
| 7.50 | 0.19 | −0.20 |
| 7.60 | 0.83 | 0.44 |
| 7.70 | 1.03 | 0.79 |
| 7.80 | 0.57 | 0.57 |
| 7.90 | −0.08 | 0.16 |
| 8.00 | −0.09 | 0.28 |

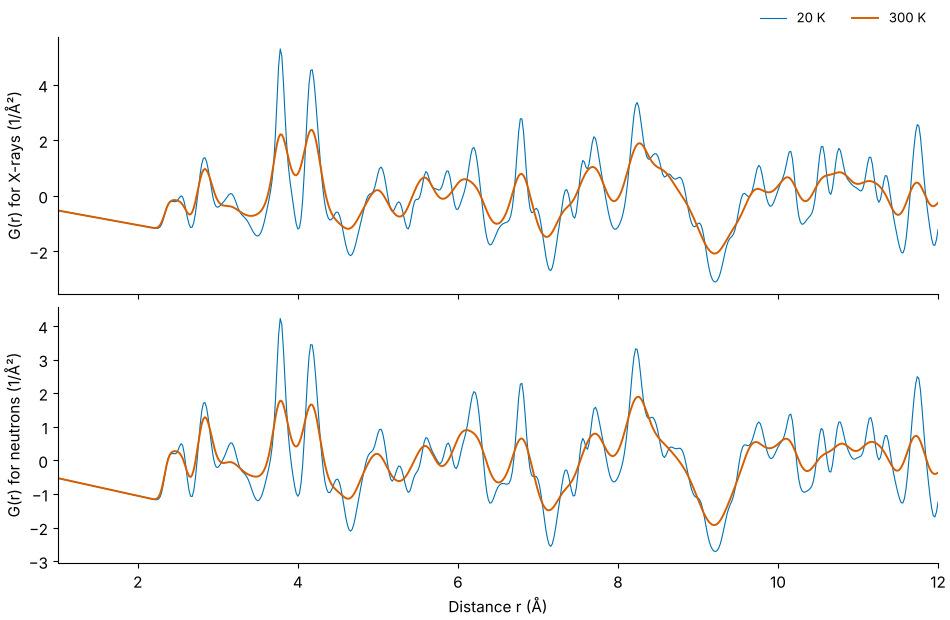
The reduced pair distribution function of S2 at 20 and 300 K, weighted for X-rays and for neutrons. The peaks' widths come from harmonic vibration alone, with no instrument's blur.

#### Kinetic energies and isotopes

An atom's kinetic energy K is half of its share of every mode's energy, and its mean force constant is its mass times its mean square angular frequency. K exceeds the classical 3kT/2 by an amount that, when hot, goes as the force constant over the mass, so among one element's sites the stiffest draws the heavy isotopes most. Modes too soft to count elsewhere are given their classical energy here. For a nominal isotope one unit heavier than the element's mean mass m, whether or not it has one, ln β = (K/kT − 3/2)/(m + 1), to first order in the mass. For the first site below at 300 K that is (43.275/25.852 − 1.5)/(32.06 + 1) = 5.26×10⁻³. Between two phases at equilibrium the difference of their 1000 ln β is the vibrational part of the fractionation, per thousand. In the heaviest elements the nucleus's size matters more.

| Element | Atoms | Nearest neighbour (Å) | K at 20 K (meV) | K at 300 K | K at 600 K | Force constant (N/m) | 1000 ln β at 300 K | At 600 K |
| --- | --- | --- | --- | --- | --- | --- | --- | --- |
| S | 2 | 2.473 | 22.362 | 43.275 | 79.852 | 118 | 5.26 | 1.34 |
| S | 2 | 2.435 | 21.493 | 43.447 | 79.955 | 123 | 5.46 | 1.40 |
| S | 2 | 2.370 | 22.146 | 43.513 | 79.990 | 125 | 5.54 | 1.42 |
| S | 2 | 2.473 | 22.362 | 43.275 | 79.852 | 118 | 5.26 | 1.34 |
| S | 2 | 2.778 | 21.365 | 42.950 | 79.685 | 109 | 4.88 | 1.25 |
| S | 2 | 2.564 | 23.613 | 43.642 | 80.039 | 127 | 5.69 | 1.45 |
| S | 2 | 2.370 | 22.146 | 43.513 | 79.990 | 125 | 5.54 | 1.42 |
| S | 2 | 2.542 | 22.899 | 43.433 | 79.933 | 122 | 5.45 | 1.39 |
| S | 2 | 2.568 | 22.154 | 43.362 | 79.902 | 120 | 5.36 | 1.37 |
| S | 2 | 2.568 | 22.154 | 43.362 | 79.902 | 120 | 5.36 | 1.37 |
| S | 2 | 2.367 | 18.506 | 42.407 | 79.420 | 96 | 4.25 | 1.09 |
| S | 2 | 2.542 | 22.900 | 43.434 | 79.933 | 122 | 5.45 | 1.39 |
| S | 2 | 2.367 | 18.509 | 42.408 | 79.420 | 96 | 4.25 | 1.09 |
| S | 2 | 2.564 | 23.614 | 43.642 | 80.039 | 127 | 5.69 | 1.45 |
| S | 2 | 2.435 | 21.489 | 43.446 | 79.954 | 123 | 5.46 | 1.40 |
| S | 2 | 2.778 | 21.365 | 42.950 | 79.685 | 109 | 4.88 | 1.25 |
| Sn | 2 | 2.367 | 13.629 | 41.192 | 78.796 | 236 | 0.78 | 0.20 |
| Sn | 2 | 2.473 | 13.186 | 40.692 | 78.529 | 184 | 0.62 | 0.16 |
| Sn | 2 | 2.367 | 13.628 | 41.191 | 78.796 | 236 | 0.78 | 0.20 |
| Sn | 2 | 2.473 | 13.186 | 40.692 | 78.529 | 184 | 0.62 | 0.16 |
| Gd | 2 | 2.778 | 10.791 | 39.929 | 78.136 | 145 | 0.28 | 0.07 |
| Gd | 2 | 2.778 | 10.793 | 39.929 | 78.136 | 145 | 0.28 | 0.07 |
| Gd | 2 | 2.791 | 10.389 | 39.866 | 78.105 | 137 | 0.27 | 0.07 |
| Gd | 2 | 2.791 | 10.389 | 39.866 | 78.105 | 137 | 0.27 | 0.07 |
| Tl | 2 | 3.046 | 4.639 | 38.961 | 77.648 | 30 | 0.03 | 0.01 |
| Tl | 2 | 3.046 | 4.639 | 38.961 | 77.648 | 30 | 0.03 | 0.01 |
| Tl | 2 | 3.020 | 4.582 | 38.961 | 77.648 | 30 | 0.03 | 0.01 |
| Tl | 2 | 3.020 | 4.583 | 38.961 | 77.648 | 30 | 0.03 | 0.01 |

### Limits

As a test, six supercells were drawn from the harmonic phonons' own distribution of displacements, with zero-point motion. This is the rms force that the harmonic constants miss in them, as a share of the whole, at the first of 100, 300 and 600 K where it passes 40%. The test's supercell is smaller than the phonons', and has harmonic constants of its own. A large share need not shift an element's mean frequency much.

| T (K) | All atoms of S2 | S | Sn | Gd | Tl |
| --- | --- | --- | --- | --- | --- |
| 300 | 23% | 22% | 23% | 23% | 41% |

The motion is harmonic, so the peaks are symmetric. These values have no error bar of their own. The potential has no spins, so magnetic order, its heat capacity and its coupling to the lattice are left out. For Tl in S2 41% of the rms force isn't harmonic at 300 K, so that element's motion is rough from there. No separate long-range electric term is added to the phonons, so the splitting of longitudinal from transverse optical modes is missing at Γ and rough near it. Neutrons are strongly absorbed by natural Gd, and that absorption is left out.

Relaxed in the learned potential, S2 has the same structure as S16, with no atom over 0.01 Å from its counterpart. So these values are that one structure's, and can't tell those polymorphs apart.

Relaxed in the learned potential, S2 has the same structure as S1 and S16, with no atom over 0.01 Å from its counterpart. So these values are that one structure's, and can't tell those polymorphs apart.

## Optical properties of GdTlSnS4 in polymorph S2

It is one ordered structure, in space group P1.

#### Set-up

The cell has 56 atoms, and these vectors in Å, which fix the axes x, y and z and all fractional coordinates: a₁ = (3.8096, 0.0003, -0.0001); a₂ = (-0.0015, 11.2577, 0.0038); a₃ = (-0.0200, -0.0206, 31.8137). The ground state is that of r²SCAN+rVV10 in VASP, at 600 eV on a 5×2×1 mesh, with 568 valence electrons. A Hubbard U − J of 4.9 eV on the f shell of Gd is added, as calculated in VASP for this composition, from linear response, and the structure is kept as it was relaxed, without a U and with the relaxation's own spins. The spins are in the lowest collinear order that was found for a cell of 56 atoms, with opposed sublattices.

```
       N       E                     dE             d eps       ncg     rms          rms(c)
DAV:   1     0.942516036742E+04    0.94252E+04   -0.22552E+05 15660   0.710E+03
DAV:   2     0.303787445701E+04   -0.63873E+04   -0.55560E+04 14265   0.203E+03
DAV:   3     0.167946868158E+03   -0.28699E+04   -0.26232E+04 14625   0.659E+02
DAV:   4    -0.994078806187E+03   -0.11620E+04   -0.10915E+04 16725   0.430E+02
DAV:   5    -0.126732601994E+04   -0.27325E+03   -0.26837E+03 16410   0.303E+02
DAV:   6    -0.132202873250E+04   -0.54703E+02   -0.54099E+02 17280   0.131E+02    0.708E+02
DAV:   7    -0.123370039499E+04    0.88328E+02   -0.21349E+02 15075   0.137E+02    0.249E+02
DAV:   8    -0.124724275132E+04   -0.13542E+02   -0.80891E+01 17280   0.454E+01    0.206E+02
DAV:   9    -0.124634109973E+04    0.90165E+00   -0.41813E+01 17280   0.398E+01    0.177E+02
DAV:  10    -0.125079456900E+04   -0.44535E+01   -0.13737E+01 16950   0.240E+01    0.847E+01
DAV:  11    -0.125110871180E+04   -0.31414E+00   -0.32309E+00 17280   0.973E+00    0.643E+01
DAV:  12    -0.125126559807E+04   -0.15689E+00   -0.13933E+00 16860   0.782E+00    0.334E+01
DAV:  13    -0.125130009857E+04   -0.34501E-01   -0.85219E-01 17280   0.409E+00    0.272E+01
DAV:  14    -0.125134436840E+04   -0.44270E-01   -0.46800E-01 17280   0.348E+00    0.112E+01
DAV:  15    -0.125136704531E+04   -0.22677E-01   -0.34175E-01 17055   0.265E+00    0.551E+00
DAV:  16    -0.125138834744E+04   -0.21302E-01   -0.21845E-01 17280   0.224E+00    0.818E-01
DAV:  17    -0.125140254395E+04   -0.14197E-01   -0.15352E-01 17280   0.174E+00    0.888E-01
DAV:  18    -0.125141324826E+04   -0.10704E-01   -0.11038E-01 17280   0.155E+00    0.513E-01
DAV:  19    -0.125142112398E+04   -0.78757E-02   -0.79022E-02 17280   0.121E+00    0.135E-01
DAV:  20    -0.125142693144E+04   -0.58075E-02   -0.58094E-02 17280   0.111E+00    0.143E-01
DAV:  21    -0.125143123060E+04   -0.42992E-02   -0.43040E-02 17280   0.866E-01    0.189E-01
DAV:  22    -0.125143444024E+04   -0.32096E-02   -0.32111E-02 17280   0.810E-01    0.211E-01
DAV:  23    -0.125143680457E+04   -0.23643E-02   -0.23755E-02 17280   0.630E-01    0.202E-01
DAV:  24    -0.125143858471E+04   -0.17801E-02   -0.17952E-02 17280   0.583E-01    0.183E-01
DAV:  25    -0.125143991984E+04   -0.13351E-02   -0.13407E-02 17280   0.467E-01    0.137E-01
DAV:  26    -0.125144093527E+04   -0.10154E-02   -0.10194E-02 17280   0.431E-01    0.110E-01
DAV:  27    -0.125144169964E+04   -0.76437E-03   -0.76745E-03 17235   0.350E-01    0.945E-02
DAV:  28    -0.125144227564E+04   -0.57600E-03   -0.57756E-03 17190   0.321E-01    0.951E-02
DAV:  29    -0.125144271801E+04   -0.44236E-03   -0.43957E-03 16785   0.260E-01    0.112E-01
DAV:  30    -0.125144304605E+04   -0.32804E-03   -0.33032E-03 16560   0.240E-01    0.113E-01
DAV:  31    -0.125144329652E+04   -0.25047E-03   -0.24912E-03 15930   0.191E-01    0.124E-01
DAV:  32    -0.125144348125E+04   -0.18472E-03   -0.18880E-03 15210   0.177E-01    0.114E-01
DAV:  33    -0.125144361571E+04   -0.13447E-03   -0.14121E-03 13770   0.146E-01    0.106E-01
DAV:  34    -0.125144372136E+04   -0.10565E-03   -0.10630E-03 13140   0.133E-01    0.114E-01
DAV:  35    -0.125144380024E+04   -0.78878E-04   -0.80151E-04 12060   0.105E-01    0.116E-01
DAV:  36    -0.125144385974E+04   -0.59501E-04   -0.60557E-04 11295   0.100E-01    0.120E-01
DAV:  37    -0.125144390541E+04   -0.45669E-04   -0.45662E-04 10350   0.794E-02    0.124E-01
DAV:  38    -0.125144393836E+04   -0.32953E-04   -0.34783E-04  9855   0.761E-02    0.120E-01
DAV:  39    -0.125144396002E+04   -0.21657E-04   -0.26190E-04  9180   0.628E-02    0.106E-01
DAV:  40    -0.125144397186E+04   -0.11848E-04   -0.20125E-04  8865   0.635E-02    0.802E-02
DAV:  41    -0.125144398320E+04   -0.11338E-04   -0.14838E-04  8235   0.545E-02
   1 F= -.12514440E+04 E0= -.12514440E+04  d E =-.956644E-73  mag=     0.0000
```

Its density was then held while many empty bands were found on other meshes. ε₂ is the sum of the squared dipoles of all the vertical transitions at each energy, broadened by Gaussians of 0.1 eV, since tetrahedra need too much memory in so large a cell. This treats electrons and holes as independent, so it has no excitons, no local fields and no transitions that need a phonon. These are the optical run's main settings.

```
ENCUT = 600
NBANDS = 659
ISMEAR = 0
SIGMA = 0.1
ISPIN = 2
LDAU = True
LDAUL = -1 -1 3 -1
LDAUU = 0.0 0.0 4.9 0.0
METAGGA = R2SCAN
LUSE_VDW = True
BPARAM = 11.95
CPARAM = 0.0093
ICHARG = 11
LOPTICS = True
OMEGAMAX = 120
NEDOS = 12001
CSHIFT = 1e-06
```

#### Convergence

Both meshes are moved off Γ by half a step, along each axis that has more than one point. A point that lies right on a light band's edge gives that edge too much weight, and here the edge is at Γ.

On the 3×1×1 mesh VASP's real part begins with the static tensor:

```
  frequency dependent      REAL DIELECTRIC FUNCTION (independent particle, no local field effects) density-density
     E(ev)        X           Y           Z
    0.000000    6.920760    8.255215    7.804166
```

On the 4×1×1 mesh VASP's real part begins with the static tensor:

```
  frequency dependent      REAL DIELECTRIC FUNCTION (independent particle, no local field effects) density-density
     E(ev)        X           Y           Z
    0.000000    7.236236    8.472191    7.863978
```

| Mesh | Distinct points | Bands | Complete to (eV) | Least direct gap (eV) | ε₁(0) along x | Along y | Along z | Mean |
| --- | --- | --- | --- | --- | --- | --- | --- | --- |
| 3×1×1 | 2 | 660 | 19.87 | 1.853 | 6.919 | 8.253 | 7.802 | 7.658 |
| 4×1×1 | 2 | 660 | 19.73 | 1.826 | 7.235 | 8.470 | 7.862 | 7.856 |

A run is complete up to its top band's lowest level, measured from the valence top. VASP rounds the number of bands up to suit its processors, so two meshes can have unlike numbers. The finer mesh is the one used from here on. As a check, the static limit was also summed directly from the dipoles at the mesh's points, as ε = 1 + (8π e²/V) Σ w r²/ΔE, where r² is the squared dipole as a mean over x, y and z, with e² = 14.400 eV Å, V = 1364.42 Å³ and w each point's weight with its spins. That gives 7.856, against 7.857 from VASP. Up to 17 eV, where both runs are complete, this sum is 7.509 on the coarser mesh and 7.706 on the finer. The table shows how this sum and the oscillator strengths build up with the transitions' energy.

| Up to (eV) | ε₁(0) so far | Electrons' worth of strength |
| --- | --- | --- |
| 2 | 1.015 | 0.05 |
| 3 | 1.857 | 5.30 |
| 4 | 2.976 | 19.14 |
| 5 | 4.122 | 42.23 |
| 6 | 5.378 | 79.45 |
| 7 | 6.210 | 113.93 |
| 8 | 6.709 | 141.30 |
| 9 | 7.002 | 162.04 |
| 10 | 7.199 | 179.56 |
| 12 | 7.455 | 209.96 |
| 14 | 7.599 | 233.60 |
| 16 | 7.679 | 251.34 |
| 18 | 7.725 | 264.16 |
| 20 | 7.746 | 271.77 |
| 22 | 7.757 | 276.32 |
| 24 | 7.767 | 281.41 |
| 26 | 7.788 | 294.55 |
| 28 | 7.820 | 317.86 |
| 30 | 7.837 | 332.02 |
| all | 7.856 | 353.66 |

A complete set of bands would give about the cell's 568 electrons, so 214 are missing, all in transitions above 19.73 eV. One electron's strength at the energy ΔE adds (4π e² ħ²/mV)/ΔE² = 1.01 eV²/ΔE² to the static permittivity. So the permittivity here is too low, by at most 214 × 1.01/19.73² = 0.56, and by less as far as those transitions lie higher.

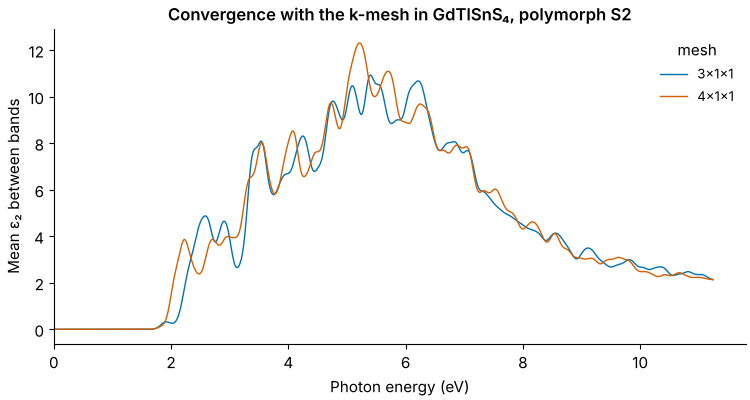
The mean ε₂ of transitions between bands on each k-mesh, as calculated, with no shift and no further smoothing.

#### The gap

The band edges were sought on the finer mesh and in a further run at the held density, at Γ and at the points where the band edges lay without a U. These are VASP's levels in eV round the gap, where the edges and the least direct gap lie.

```
 spin component 2
 k-point     2 :       0.0000    0.0000    0.0000
  band No.  band energies     occupation
    283       3.8086      1.00000
    284       3.8920      1.00000
    285       5.1324      0.00000
    286       5.2167      0.00000
 spin component 1
 k-point     2 :       0.0000    0.0000    0.0000
  band No.  band energies     occupation
    283       3.7632      1.00000
    284       3.8456      1.00000
    285       5.1019      0.00000
    286       5.1624      0.00000
```

So r²SCAN+rVV10+U has the valence top at Γ, spin 2 and the conduction bottom at Γ, spin 1, and its gap is 5.1019 − 3.8920 = 1.210 eV. The least direct gap is 1.240 eV, at Γ, spin 2.

A semilocal functional tends to make gaps too narrow, so the levels were calculated again in the hybrid HSE06, with no U. A gap needs fewer k-points than a spectrum does. It was run at 500 eV on a 3×1×1 mesh, with the points where the band edges lay without a U added at no weight where the mesh lacks them. r²SCAN+U was run first with the same settings and no rVV10, to give the starting orbitals and a gap to compare with.

```
 spin component 1
 k-point     1 :       0.0000    0.0000    0.0000
  band No.  band energies     occupation
    283       3.7868      1.00000
    284       3.8716      1.00000
    285       5.1460      0.00000
    286       5.2060      0.00000
 k-point     2 :       0.3333    0.0000    0.0000
  band No.  band energies     occupation
    283       3.6439      1.00000
    284       3.6698      1.00000
    285       5.8055      0.00000
    286       5.8214      0.00000
 spin component 2
 k-point     1 :       0.0000    0.0000    0.0000
  band No.  band energies     occupation
    283       3.8346      1.00000
    284       3.9184      1.00000
    285       5.1763      0.00000
    286       5.2599      0.00000
 k-point     2 :       0.3333    0.0000    0.0000
  band No.  band energies     occupation
    283       3.6403      1.00000
    284       3.6701      1.00000
    285       5.8112      0.00000
    286       5.8341      0.00000
```

Its gap is 5.1460 − 3.9184 = 1.228 eV, and its least direct gap among these few points 1.258 eV. The hybrid then took these settings and cycles.

```
ENCUT = 500
NBANDS = 315
ISPIN = 2
GGA = PE
LHFCALC = True
HFSCREEN = 0.20787
PRECFOCK = Fast
```

```
       N       E                     dE             d eps       ncg     rms          rms(c)
DAV:   1    -0.472462052699E+03   -0.47246E+03   -0.17272E+01  3930   0.164E+01    0.119E+02
DAV:   2    -0.472717609724E+03   -0.25556E+00   -0.20593E+00  4845   0.833E+00    0.890E+01
DAV:   3    -0.472743335107E+03   -0.25725E-01   -0.30850E-01  4980   0.357E+00    0.628E+01
DAV:   4    -0.472749200873E+03   -0.58658E-02   -0.97618E-02  4410   0.181E+00    0.467E+01
DAV:   5    -0.472750951521E+03   -0.17506E-02   -0.40814E-02  3480   0.106E+00    0.348E+01
DAV:   6    -0.472751850433E+03   -0.89891E-03   -0.24153E-02  2640   0.760E-01    0.260E+01
DAV:   7    -0.472752568939E+03   -0.71851E-03   -0.16275E-02  2175   0.601E-01    0.195E+01
DAV:   8    -0.472753226688E+03   -0.65775E-03   -0.12299E-02  2070   0.565E-01    0.146E+01
DAV:   9    -0.472753840581E+03   -0.61389E-03   -0.96436E-03  2010   0.522E-01    0.109E+01
DAV:  10    -0.472754410903E+03   -0.57032E-03   -0.77772E-03  2025   0.528E-01    0.817E+00
DAV:  11    -0.472754914921E+03   -0.50402E-03   -0.62301E-03  1980   0.477E-01    0.611E+00
DAV:  12    -0.472755347097E+03   -0.43218E-03   -0.50038E-03  1980   0.493E-01
   1 F= -.47275535E+03 E0= -.47275535E+03  d E =-.248848E-44  mag=     0.0000
```

These are its levels at every point that was run.

```
 spin component 1
 k-point     1 :       0.0000    0.0000    0.0000
  band No.  band energies     occupation
    283       3.4784      1.00000
    284       3.5491      1.00000
    285       5.3312      0.00000
    286       5.4010      0.00000
 k-point     2 :       0.3333    0.0000    0.0000
  band No.  band energies     occupation
    283       3.3081      1.00000
    284       3.3350      1.00000
    285       6.0039      0.00000
    286       6.0187      0.00000
 spin component 2
 k-point     1 :       0.0000    0.0000    0.0000
  band No.  band energies     occupation
    283       3.5205      1.00000
    284       3.6167      1.00000
    285       5.3595      0.00000
    286       5.4496      0.00000
 k-point     2 :       0.3333    0.0000    0.0000
  band No.  band energies     occupation
    283       3.2959      1.00000
    284       3.3311      1.00000
    285       6.0138      0.00000
    286       6.0260      0.00000
```

The valence top lies at Γ in spin 2 and the conduction bottom at Γ in spin 1, so the gap is 5.3312 − 3.6167 = 1.715 eV. Among these points the least direct gap is 1.743 eV, at Γ. At the same settings the hybrid thus changes the gap by +0.487 eV. Those settings, with no rVV10, a lower cutoff and fewer points, take the gap from r²SCAN+rVV10+U's 1.210 to 1.228 eV, which no error bar here covers. Against the gap of the spectrum's own bands, HSE06's lies 1.7145 − 1.2099 = 0.5046 eV higher. Moving all their empty levels up by that puts their least direct gap at 1.240 + 0.505 = 1.75 eV.

These are the gaps within each spin, from the levels of those two runs.

| Spin | r²SCAN+U (eV) | HSE06 (eV) | Change |
| --- | --- | --- | --- |
| 1 | 1.275 | 1.783 | +0.508 |
| 2 | 1.258 | 1.743 | +0.485 |

For an error bar both were run again on a 2×1×1 mesh. First r²SCAN+U, then HSE06:

```
 spin component 2
 k-point     1 :       0.0000    0.0000    0.0000
  band No.  band energies     occupation
    283       3.8403      1.00000
    284       3.9054      1.00000
    285       5.2021      0.00000
    286       5.2871      0.00000
 spin component 1
 k-point     1 :       0.0000    0.0000    0.0000
  band No.  band energies     occupation
    283       3.7996      1.00000
    284       3.8602      1.00000
    285       5.1711      0.00000
    286       5.2312      0.00000
```

```
 spin component 2
 k-point     1 :       0.0000    0.0000    0.0000
  band No.  band energies     occupation
    283       3.5325      1.00000
    284       3.6160      1.00000
    285       5.4123      0.00000
    286       5.5023      0.00000
 spin component 1
 k-point     1 :       0.0000    0.0000    0.0000
  band No.  band energies     occupation
    283       3.5065      1.00000
    284       3.5499      1.00000
    285       5.3827      0.00000
    286       5.4493      0.00000
```

Here the gaps are 5.1711 − 3.9054 = 1.266 eV and 5.3827 − 3.6160 = 1.767 eV, so the hybrid's change is +0.501 eV. HSE06's gaps on the two meshes differ by |1.7145 − 1.7667| = 0.0522 eV.

Heavy atoms' orbitals make up part of the band edges, but the run with spin–orbit coupling gave no result, because it ran out of time.

#### Which transitions are allowed

A transition's oscillator strength along an axis is f = ΔE |r|² / (ħ²/2m), with r the dipole between its two states, read from VASP's file WAVEDER. It is added up over degenerate levels, for one spin. ħ²/2m is 3.810 eV Å². Here and below, physical constants are CODATA's. V1 is the highest filled band and C1 the lowest empty one. Here a transition counts as allowed if f reaches 0.05 along some axis, as forbidden if it stays under 0.001, and as weak in between. These are the lowest at the points of the further run, among those from at most the 11 highest filled bands to at most the 7 lowest empty ones, with r²SCAN+rVV10+U's own energies.

At (0.125, 0, 0):

| ΔE (eV) | Spin | From | To | r² along x, y, z (Å²) | f along x | f along y | f along z | Kind |
| --- | --- | --- | --- | --- | --- | --- | --- | --- |
| 1.826 | 1 | V1 (S p 72% and Tl s 15%) | C1 (Sn s 35% and S p 32%) | 0.0042, 0.0804, 0.0000 | 0.0020 | 0.0385 | 0.0000 | weak |
| 1.845 | 2 | V1 (S p 73% and Tl s 14%) | C1 (Sn s 35% and S p 34%) | 0.0001, 0.1276, 0.0000 | 0.0000 | 0.0618 | 0.0000 | allowed |
| 1.863 | 1 | V1 (S p 72% and Tl s 15%) | C2 (Sn s 34%, S p 31% and Gd d 12%) | 0.0001, 0.0174, 0.0002 | 0.0001 | 0.0085 | 0.0001 | weak |
| 1.887 | 2 | V1 (S p 73% and Tl s 14%) | C2 (Sn s 35% and S p 34%) | 0.0000, 0.0187, 0.0001 | 0.0000 | 0.0093 | 0.0000 | weak |
| 1.919 | 1 | V2 (S p 71% and Tl s 14%) | C1 (Sn s 35% and S p 32%) | 0.0007, 0.0002, 0.0001 | 0.0003 | 0.0001 | 0.0001 | forbidden |
| 1.926 | 2 | V2 (S p 72% and Tl s 13%) | C1 (Sn s 35% and S p 34%) | 0.0010, 0.0006, 0.0019 | 0.0005 | 0.0003 | 0.0009 | forbidden |
| 1.952 | 1 | V3 (S p 61% and Tl s 26%) | C1 (Sn s 35% and S p 32%) | 0.0001, 0.0120, 0.0427 | 0.0001 | 0.0062 | 0.0219 | weak |
| 1.956 | 1 | V2 (S p 71% and Tl s 14%) | C2 (Sn s 34%, S p 31% and Gd d 12%) | 0.0000, 0.0006, 0.0849 | 0.0000 | 0.0003 | 0.0436 | weak |
| 1.959 | 1 | V1 (S p 72% and Tl s 15%) | C3 (Sn s 37%, S p 32% and Gd d 15%) | 0.0000, 0.0000, 0.0018 | 0.0000 | 0.0000 | 0.0009 | forbidden |
| 1.967 | 2 | V1 (S p 73% and Tl s 14%) | C3 (Sn s 36%, S p 32% and Gd d 15%) | 0.0000, 0.0000, 0.0013 | 0.0000 | 0.0000 | 0.0007 | forbidden |
| 1.969 | 2 | V2 (S p 72% and Tl s 13%) | C2 (Sn s 35% and S p 34%) | 0.0000, 0.0000, 0.0746 | 0.0000 | 0.0000 | 0.0386 | weak |
| 1.976 | 1 | V4 (S p 67% and Tl s 20%) | C1 (Sn s 35% and S p 32%) | 0.0002, 0.0796, 0.0100 | 0.0001 | 0.0413 | 0.0052 | weak |

At Γ:

| ΔE (eV) | Spin | From | To | r² along x, y, z (Å²) | f along x | f along y | f along z | Kind |
| --- | --- | --- | --- | --- | --- | --- | --- | --- |
| 1.240 | 2 | V1 (S p 70% and Tl s 16%) | C1 (Sn s 37%, S p 26% and S s 12%) | 0.0000, 0.1607, 0.0002 | 0.0000 | 0.0523 | 0.0001 | allowed |
| 1.256 | 1 | V1 (S p 69% and Tl s 16%) | C1 (Sn s 37%, S p 25% and S s 12%) | 0.0000, 0.0770, 0.0001 | 0.0000 | 0.0254 | 0.0000 | weak |
| 1.317 | 1 | V1 (S p 69% and Tl s 16%) | C2 (Sn s 36%, S p 24%, S s 11% and Gd d 10%) | 0.0000, 0.0042, 0.0003 | 0.0000 | 0.0014 | 0.0001 | weak |
| 1.324 | 2 | V2 (S p 70% and Tl s 14%) | C1 (Sn s 37%, S p 26% and S s 12%) | 0.0000, 0.0005, 0.0057 | 0.0000 | 0.0002 | 0.0020 | weak |
| 1.325 | 2 | V1 (S p 70% and Tl s 16%) | C2 (Sn s 36%, S p 26% and S s 11%) | 0.0000, 0.0040, 0.0000 | 0.0000 | 0.0014 | 0.0000 | weak |
| 1.339 | 1 | V2 (S p 66% and Tl s 18%) | C1 (Sn s 37%, S p 25% and S s 12%) | 0.0000, 0.0000, 0.0082 | 0.0000 | 0.0000 | 0.0029 | weak |
| 1.358 | 1 | V3 (S p 62% and Tl s 23%) | C1 (Sn s 37%, S p 25% and S s 12%) | 0.0000, 0.0086, 0.0137 | 0.0000 | 0.0031 | 0.0049 | weak |
| 1.399 | 1 | V2 (S p 66% and Tl s 18%) | C2 (Sn s 36%, S p 24%, S s 11% and Gd d 10%) | 0.0000, 0.0107, 0.3413 | 0.0000 | 0.0039 | 0.1253 | allowed |
| 1.404 | 2 | V3 (S p 57% and Tl s 27%) | C1 (Sn s 37%, S p 26% and S s 12%) | 0.0000, 0.0056, 0.0044 | 0.0000 | 0.0021 | 0.0016 | weak |
| 1.408 | 2 | V2 (S p 70% and Tl s 14%) | C2 (Sn s 36%, S p 26% and S s 11%) | 0.0000, 0.0001, 0.3419 | 0.0000 | 0.0000 | 0.1263 | allowed |
| 1.418 | 1 | V3 (S p 62% and Tl s 23%) | C2 (Sn s 36%, S p 24%, S s 11% and Gd d 10%) | 0.0000, 0.0498, 0.0673 | 0.0000 | 0.0186 | 0.0250 | weak |
| 1.445 | 1 | V4 (S p 58% and Tl s 25%) | C1 (Sn s 37%, S p 25% and S s 12%) | 0.0000, 0.1725, 0.0080 | 0.0000 | 0.0654 | 0.0030 | allowed |

The lowest transition, at Γ, goes from S p 70% and Tl s 16% to Sn s 37%, S p 26% and S s 12%. It is allowed, with f = 0.052 along y.

#### The spectrum

These are rows of VASP's imaginary part, every 0.1 eV and then every 0.5, on the 4×1×1 mesh, from just under the gap, before any shift.

```
  frequency dependent IMAGINARY DIELECTRIC FUNCTION (independent particle, no local field effects) density-density
     E(ev)      X         Y         Z
    1.000000    0.000000    0.000000    0.000000
    1.100000    0.000000    0.000000    0.000000
    1.200000    0.000000    0.000000    0.000000
    1.300000    0.000000    0.000000    0.000000
    1.400000    0.000000    0.000000    0.000000
    1.500000    0.000000    0.000003    0.000000
    1.600000    0.000030    0.000974    0.000001
    1.700000    0.001045    0.039934    0.000349
    1.800000    0.008549    0.252751    0.021510
    1.900000    0.170026    0.611665    0.238927
    2.000000    1.194022    1.763743    1.224922
    2.100000    1.625123    2.801851    3.772653
    2.200000    1.586792    5.527904    4.368395
    2.300000    1.387694    5.447828    3.424776
    2.400000    1.265681    4.823576    1.833525
    2.500000    1.227947    4.622596    1.469439
    2.600000    2.032907    5.947079    1.626512
    2.700000    2.426168    6.398185    2.787469
    2.800000    2.498095    4.419391    3.897153
    2.900000    3.043761    3.270952    5.097820
    3.000000    3.523449    3.550364    4.924915
    3.100000    3.219633    3.805272    4.868385
    3.200000    2.572456    6.561786    4.660679
    3.300000    3.039873   10.266876    5.390045
    3.400000    4.020319    8.611921    7.514716
    3.500000    5.365617    8.998613    8.624670
    3.600000    6.356387    9.410781    7.085415
    3.700000    5.978334    7.152266    5.459274
    3.800000    6.256630    5.810502    5.631577
    3.900000    6.622562    6.241174    7.854758
    4.000000    6.319789    8.795282    8.948154
    4.100000    6.704431   10.683752    7.950347
    4.200000    6.191437    7.470422    7.122947
    4.300000    5.833738    5.628192    8.423953
    4.400000    5.995843    6.660604    9.353656
    4.500000    7.046788    7.398981    8.476912
    4.600000    6.691553    8.342461    9.582398
    4.700000    7.309278   10.721841   10.961746
    4.800000    6.533669    8.459875   12.559551
    4.900000    6.389255    7.254254   12.468387
    5.000000    9.449161   10.312993   11.219717
    5.100000   11.445180   11.292178   12.056490
    5.200000   12.810432   11.687146   12.314578
    5.300000   12.315927   12.081295   11.059295
    5.400000   10.318652   10.879108    9.880088
    5.500000   10.524272    9.562235   10.020040
    5.600000   11.674582   10.303286   10.128268
    5.700000   13.074846   11.708874    8.619574
    5.800000   12.226756   10.569003    8.330207
    5.900000   10.237888    8.623894    8.325129
    6.000000   10.358317    8.206465    8.131053
    6.100000   10.298861    8.742366    7.904551
    6.200000   10.670083   10.539034    7.560639
    6.300000   10.729725   10.972330    7.161317
    6.400000   11.041495   10.424120    6.277644
    6.500000    9.349136    8.866273    6.175558
    6.600000    7.748507    8.402081    6.886898
    6.700000    7.139822    8.452431    7.175606
    6.800000    7.918407    8.224883    7.079662
    6.900000    8.700472    7.918351    7.087557
    7.000000    8.272757    8.073247    7.170866
    7.100000    7.503946    8.303979    6.796077
    7.200000    5.771772    6.382700    6.343842
    7.300000    6.088981    5.870235    5.817478
    7.400000    5.954030    5.855676    5.875116
    7.500000    6.240734    6.185192    5.562737
    7.600000    6.293766    5.671080    5.436850
    7.700000    5.539377    5.122219    4.954753
    7.800000    5.379896    5.135054    4.548199
    7.900000    5.091055    4.718342    4.238332
    8.000000    4.537552    4.452671    3.981657
    8.100000    4.336499    4.686906    4.529127
    8.200000    4.025440    4.547945    5.166754
    8.300000    4.315544    4.180256    4.152087
    8.400000    4.308597    3.610984    3.315820
    8.500000    4.613514    4.032043    3.498491
    8.600000    4.090637    3.980935    3.728871
    8.700000    3.125336    3.754204    3.512991
    8.800000    2.915976    3.912018    3.173345
    8.900000    2.963826    3.419582    2.932663
    9.000000    3.324729    3.129863    2.702154
    9.100000    3.254412    3.007818    2.793136
    9.200000    3.035055    3.121744    2.934070
    9.300000    3.159790    2.717570    2.620753
    9.400000    3.279695    2.550526    2.966031
    9.500000    3.304971    2.581271    3.141138
    9.600000    3.154640    2.999964    3.073058
    9.700000    3.060303    2.975398    3.054512
    9.800000    3.186384    2.567845    3.115887
    9.900000    3.099360    2.144352    2.817166
   10.000000    2.948770    1.949942    2.592494
   10.100000    2.957121    1.964913    2.524117
   10.200000    2.781968    1.835864    2.488144
   10.300000    2.660541    1.809501    2.285802
   10.400000    2.601116    1.995439    2.400561
   10.500000    2.385042    2.004233    2.539859
   10.600000    2.296450    2.162861    2.678367
   10.700000    2.278603    2.174696    2.817078
   10.800000    2.340116    2.206417    2.324130
   10.900000    2.531840    2.134459    2.000892
   11.000000    2.415650    2.069989    2.210667
   11.100000    1.864867    2.095430    2.611543
   11.200000    1.799838    1.967263    2.668378
   11.500000    2.107330    1.997482    2.316714
   12.000000    1.798680    1.748263    2.155657
   12.500000    1.562070    1.650954    1.984782
   13.000000    1.391794    1.272608    1.504040
   13.500000    1.376958    1.232375    1.336738
   14.000000    1.234598    1.154151    1.349159
   14.500000    1.141030    0.942199    1.090824
   15.000000    0.878268    0.937382    0.976552
   15.500000    0.799602    0.772516    0.769722
   16.000000    0.720534    0.758418    0.788407
   16.500000    0.679751    0.603131    0.804807
   17.000000    0.694058    0.642801    0.722416
   17.500000    0.463627    0.487187    0.572059
   18.000000    0.400650    0.381275    0.421177
   18.500000    0.363617    0.399306    0.365419
   19.000000    0.264681    0.264732    0.313291
   19.500000    0.297077    0.300027    0.268065
```

Every transition under 30 eV was moved up by the 0.505 eV that brings the gap to HSE06's, with its dipole kept, and ε₁ was found again. That takes the mean static permittivity from 7.86 to 7.21, with principal values from 6.69 to 7.72.

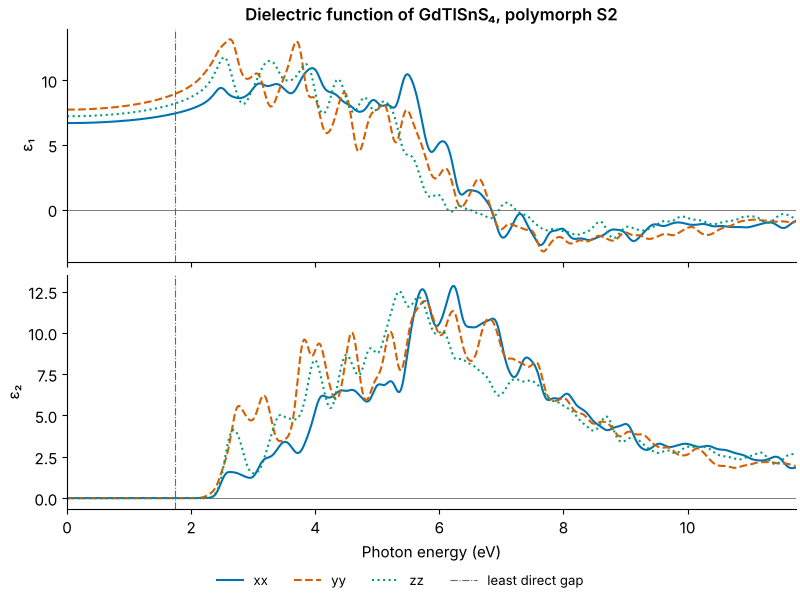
The real (top) and imaginary (bottom) diagonal parts of the dielectric tensor from independent transitions in r²SCAN+rVV10+U, moved up by 0.50 eV to HSE06's gap, smoothed by 0.05 eV.

The table gives the tensor that results, in the axes above, each value as a mean over 0.02 eV. The complex index is n + ik = √ε, the absorption coefficient is α = 4πk/λ, and the reflectance face on is |(√ε − 1)/(√ε + 1)|². In the table n, k and α are those of the mean of the tensor's diagonal, and R is the mean over its three principal polarisations.

| Energy (eV) | ε₁ xx | ε₁ yy | ε₁ zz | ε₁ xz | ε₁ yz | ε₂ xx | ε₂ yy | ε₂ zz | ε₂ xz | ε₂ yz | n | k | α (1/µm) | R (%) |
| --- | --- | --- | --- | --- | --- | --- | --- | --- | --- | --- | --- | --- | --- | --- |
| 0.0 | 6.69 | 7.72 | 7.21 | 0.00 | 0.00 | 0.00 | 0.00 | 0.00 | 0.00 | 0.00 | 2.684 | 0.000 | 0.00 | 20.9 |
| 0.5 | 6.73 | 7.80 | 7.27 | 0.00 | 0.00 | 0.00 | 0.00 | 0.00 | 0.00 | 0.00 | 2.696 | 0.000 | 0.00 | 21.0 |
| 0.8 | 6.82 | 7.93 | 7.38 | 0.00 | 0.00 | 0.00 | 0.00 | 0.00 | 0.00 | 0.00 | 2.715 | 0.000 | 0.00 | 21.3 |
| 0.9 | 6.85 | 7.98 | 7.42 | 0.00 | 0.00 | 0.00 | 0.00 | 0.00 | 0.00 | 0.00 | 2.724 | 0.000 | 0.00 | 21.4 |
| 1.0 | 6.89 | 8.05 | 7.48 | 0.00 | 0.00 | 0.00 | 0.00 | 0.00 | 0.00 | 0.00 | 2.734 | 0.000 | 0.00 | 21.5 |
| 1.1 | 6.94 | 8.13 | 7.54 | 0.00 | 0.00 | 0.00 | 0.00 | 0.00 | 0.00 | 0.00 | 2.745 | 0.000 | 0.00 | 21.7 |
| 1.2 | 7.00 | 8.21 | 7.61 | 0.00 | 0.00 | 0.00 | 0.00 | 0.00 | 0.00 | 0.00 | 2.758 | 0.000 | 0.00 | 21.9 |
| 1.3 | 7.06 | 8.31 | 7.69 | 0.00 | 0.00 | 0.00 | 0.00 | 0.00 | 0.00 | 0.00 | 2.772 | 0.000 | 0.00 | 22.0 |
| 1.4 | 7.12 | 8.42 | 7.78 | 0.00 | 0.00 | 0.00 | 0.00 | 0.00 | 0.00 | 0.00 | 2.789 | 0.000 | 0.00 | 22.3 |
| 1.5 | 7.20 | 8.55 | 7.89 | 0.00 | 0.00 | 0.00 | 0.00 | 0.00 | 0.00 | 0.00 | 2.807 | 0.000 | 0.00 | 22.5 |
| 1.6 | 7.29 | 8.69 | 8.00 | 0.00 | 0.00 | 0.00 | 0.00 | 0.00 | 0.00 | 0.00 | 2.828 | 0.000 | 0.00 | 22.8 |
| 1.7 | 7.39 | 8.86 | 8.14 | 0.00 | 0.00 | 0.00 | 0.00 | 0.00 | 0.00 | 0.00 | 2.851 | 0.000 | 0.00 | 23.1 |
| 1.8 | 7.50 | 9.06 | 8.29 | 0.00 | 0.00 | 0.00 | 0.00 | 0.00 | 0.00 | 0.00 | 2.878 | 0.000 | 0.00 | 23.4 |
| 1.9 | 7.63 | 9.29 | 8.48 | 0.00 | 0.00 | 0.00 | 0.00 | 0.00 | 0.00 | 0.00 | 2.909 | 0.000 | 0.00 | 23.8 |
| 2.0 | 7.78 | 9.58 | 8.69 | 0.00 | 0.00 | 0.00 | 0.00 | 0.00 | 0.00 | 0.00 | 2.947 | 0.000 | 0.00 | 24.3 |
| 2.1 | 7.96 | 9.94 | 8.96 | 0.00 | 0.00 | 0.00 | 0.00 | 0.00 | 0.00 | 0.00 | 2.992 | 0.000 | 0.00 | 24.8 |
| 2.2 | 8.19 | 10.45 | 9.32 | 0.00 | 0.01 | 0.00 | 0.04 | 0.00 | 0.00 | 0.00 | 3.053 | 0.002 | 0.05 | 25.6 |
| 2.3 | 8.53 | 11.07 | 9.84 | 0.00 | 0.01 | 0.01 | 0.25 | 0.02 | 0.00 | 0.00 | 3.132 | 0.015 | 0.34 | 26.5 |
| 2.4 | 9.13 | 11.93 | 10.68 | 0.00 | 0.02 | 0.16 | 0.57 | 0.24 | 0.00 | 0.02 | 3.253 | 0.050 | 1.21 | 28.0 |
| 2.5 | 9.55 | 12.71 | 11.88 | 0.00 | 0.00 | 1.16 | 1.75 | 1.30 | 0.00 | 0.04 | 3.380 | 0.208 | 5.26 | 29.6 |
| 2.6 | 8.84 | 13.19 | 11.47 | 0.00 | -0.03 | 1.63 | 2.73 | 3.77 | 0.00 | 0.02 | 3.366 | 0.403 | 10.62 | 29.8 |
| 2.7 | 8.69 | 12.85 | 9.45 | 0.00 | -0.02 | 1.58 | 5.40 | 4.25 | 0.00 | 0.01 | 3.265 | 0.573 | 15.68 | 29.3 |
| 2.8 | 8.58 | 10.50 | 8.07 | 0.00 | -0.01 | 1.40 | 5.57 | 3.42 | 0.00 | 0.00 | 3.061 | 0.566 | 16.05 | 27.2 |
| 2.9 | 8.79 | 9.99 | 8.31 | 0.00 | 0.00 | 1.26 | 4.84 | 1.83 | 0.00 | 0.03 | 3.036 | 0.435 | 12.79 | 26.4 |
| 3.0 | 9.36 | 10.38 | 9.43 | 0.00 | -0.03 | 1.19 | 4.57 | 1.44 | 0.00 | 0.04 | 3.142 | 0.382 | 11.61 | 27.5 |
| 3.1 | 9.88 | 10.64 | 10.48 | 0.00 | -0.06 | 1.98 | 5.81 | 1.59 | 0.01 | 0.03 | 3.251 | 0.481 | 15.11 | 29.2 |
| 3.2 | 9.51 | 8.66 | 11.47 | -0.01 | -0.09 | 2.45 | 6.43 | 2.68 | 0.01 | -0.04 | 3.200 | 0.602 | 19.53 | 29.4 |
| 3.3 | 9.61 | 7.65 | 11.54 | -0.02 | 0.01 | 2.50 | 4.53 | 3.90 | 0.00 | -0.06 | 3.151 | 0.578 | 19.34 | 28.3 |
| 3.4 | 9.77 | 9.07 | 10.81 | -0.01 | 0.00 | 3.03 | 3.30 | 5.15 | -0.02 | -0.02 | 3.200 | 0.598 | 20.60 | 28.8 |
| 3.5 | 9.33 | 10.18 | 9.93 | 0.01 | 0.04 | 3.49 | 3.55 | 4.88 | -0.01 | -0.01 | 3.194 | 0.622 | 22.07 | 28.9 |
| 3.6 | 8.87 | 11.65 | 9.97 | 0.00 | 0.00 | 3.22 | 3.78 | 4.83 | 0.00 | 0.05 | 3.246 | 0.608 | 22.17 | 29.4 |
| 3.7 | 9.33 | 13.59 | 10.28 | 0.00 | -0.04 | 2.61 | 6.37 | 4.67 | 0.00 | 0.02 | 3.394 | 0.670 | 25.13 | 31.0 |
| 3.8 | 10.38 | 11.17 | 11.11 | 0.00 | -0.08 | 2.97 | 10.20 | 5.34 | -0.01 | 0.01 | 3.421 | 0.902 | 34.74 | 33.0 |
| 3.9 | 10.87 | 8.20 | 11.39 | 0.01 | -0.09 | 3.96 | 8.64 | 7.29 | 0.00 | -0.10 | 3.337 | 0.993 | 39.25 | 33.1 |
| 4.0 | 11.02 | 9.11 | 8.91 | -0.01 | 0.06 | 5.31 | 8.87 | 8.79 | 0.00 | -0.12 | 3.318 | 1.154 | 46.77 | 33.9 |
| 4.1 | 9.73 | 6.45 | 7.27 | 0.01 | 0.05 | 6.37 | 9.52 | 7.16 | -0.01 | 0.01 | 3.064 | 1.254 | 52.12 | 32.6 |
| 4.2 | 9.10 | 5.76 | 7.66 | 0.00 | -0.01 | 6.01 | 7.26 | 5.49 | 0.01 | -0.02 | 2.939 | 1.064 | 45.28 | 29.7 |
| 4.3 | 9.01 | 6.68 | 9.81 | 0.00 | 0.04 | 6.19 | 5.89 | 5.53 | 0.00 | -0.04 | 3.068 | 0.956 | 41.68 | 29.8 |
| 4.4 | 8.60 | 8.66 | 10.23 | -0.01 | 0.04 | 6.58 | 6.17 | 7.75 | 0.00 | 0.00 | 3.209 | 1.065 | 47.48 | 31.8 |
| 4.5 | 8.18 | 9.36 | 8.47 | 0.00 | 0.04 | 6.41 | 8.63 | 8.96 | -0.01 | 0.01 | 3.199 | 1.251 | 57.05 | 33.3 |
| 4.6 | 7.92 | 6.33 | 7.38 | 0.00 | 0.02 | 6.65 | 10.71 | 8.05 | 0.00 | 0.02 | 3.027 | 1.399 | 65.22 | 33.5 |
| 4.7 | 7.51 | 3.92 | 7.97 | -0.02 | 0.02 | 6.25 | 7.69 | 7.16 | -0.01 | 0.02 | 2.830 | 1.243 | 59.20 | 30.8 |
| 4.8 | 7.61 | 5.80 | 8.99 | 0.01 | 0.01 | 5.85 | 5.63 | 8.36 | -0.02 | 0.03 | 2.953 | 1.120 | 54.47 | 29.8 |
| 4.9 | 8.57 | 7.64 | 7.70 | 0.01 | -0.01 | 5.94 | 6.49 | 9.32 | 0.00 | 0.02 | 3.061 | 1.184 | 58.80 | 31.6 |
| 5.0 | 8.27 | 7.54 | 7.69 | 0.01 | -0.01 | 7.03 | 7.35 | 8.51 | 0.00 | 0.02 | 3.063 | 1.245 | 63.11 | 32.2 |
| 5.1 | 7.94 | 8.51 | 8.56 | 0.01 | -0.04 | 6.71 | 8.26 | 9.54 | 0.01 | 0.03 | 3.163 | 1.291 | 66.75 | 33.3 |
| 5.2 | 8.16 | 6.92 | 8.01 | 0.00 | -0.05 | 7.23 | 10.67 | 10.93 | 0.01 | -0.02 | 3.163 | 1.519 | 80.07 | 35.6 |
| 5.3 | 7.63 | 4.49 | 7.04 | 0.00 | 0.00 | 6.59 | 8.68 | 12.37 | 0.00 | -0.03 | 2.966 | 1.553 | 83.42 | 34.6 |
| 5.4 | 9.86 | 7.08 | 4.56 | 0.00 | 0.02 | 6.35 | 7.24 | 12.52 | 0.00 | 0.03 | 3.037 | 1.433 | 78.45 | 34.7 |
| 5.5 | 10.67 | 7.94 | 4.23 | -0.01 | -0.06 | 9.31 | 10.13 | 11.31 | 0.00 | 0.05 | 3.192 | 1.605 | 89.48 | 37.4 |
| 5.6 | 9.54 | 6.29 | 3.95 | -0.01 | -0.08 | 11.33 | 11.27 | 12.02 | 0.00 | -0.02 | 3.153 | 1.830 | 103.85 | 39.3 |
| 5.7 | 7.35 | 5.29 | 2.35 | 0.00 | -0.05 | 12.84 | 11.76 | 12.26 | -0.02 | -0.05 | 3.021 | 2.033 | 117.45 | 40.9 |
| 5.8 | 4.87 | 3.61 | 1.01 | 0.02 | -0.02 | 12.36 | 12.05 | 11.15 | 0.00 | -0.07 | 2.777 | 2.134 | 125.44 | 41.3 |
| 5.9 | 4.30 | 2.32 | 0.96 | 0.00 | 0.03 | 10.41 | 10.91 | 9.94 | 0.01 | -0.06 | 2.574 | 2.025 | 121.08 | 39.3 |
| 6.0 | 5.26 | 2.53 | 1.32 | 0.00 | 0.02 | 10.45 | 9.66 | 9.98 | 0.00 | -0.01 | 2.600 | 1.929 | 117.33 | 38.1 |
| 6.1 | 5.34 | 3.47 | 0.21 | 0.00 | -0.01 | 11.52 | 10.24 | 10.15 | 0.00 | -0.02 | 2.651 | 2.006 | 124.00 | 39.6 |
| 6.2 | 3.98 | 2.32 | -0.36 | 0.00 | -0.01 | 13.02 | 11.56 | 8.68 | 0.00 | -0.03 | 2.573 | 2.155 | 135.40 | 41.4 |
| 6.3 | 1.19 | 0.14 | 0.45 | -0.01 | 0.00 | 12.40 | 10.72 | 8.35 | 0.00 | -0.05 | 2.356 | 2.226 | 142.12 | 41.7 |
| 6.4 | 1.26 | 0.31 | 0.01 | 0.01 | 0.03 | 10.29 | 8.74 | 8.38 | -0.01 | -0.05 | 2.199 | 2.077 | 134.71 | 39.6 |
| 6.5 | 1.52 | 1.24 | 0.05 | 0.01 | 0.04 | 10.40 | 8.19 | 8.12 | 0.01 | -0.01 | 2.224 | 2.002 | 131.92 | 38.3 |
| 6.6 | 1.46 | 2.46 | -0.31 | -0.01 | 0.02 | 10.30 | 8.66 | 7.84 | 0.01 | -0.02 | 2.261 | 1.976 | 132.21 | 38.1 |
| 6.7 | 1.06 | 2.16 | -0.37 | -0.01 | 0.02 | 10.64 | 10.46 | 7.58 | -0.01 | -0.01 | 2.297 | 2.081 | 141.31 | 39.8 |
| 6.8 | 0.42 | 0.51 | -0.72 | 0.01 | 0.03 | 10.72 | 10.95 | 7.19 | -0.02 | -0.03 | 2.202 | 2.185 | 150.60 | 41.5 |
| 6.9 | -0.80 | -1.00 | -0.58 | 0.01 | 0.05 | 11.04 | 10.54 | 6.31 | 0.00 | 0.00 | 2.066 | 2.250 | 157.33 | 42.4 |
| 7.0 | -2.41 | -1.74 | 0.35 | 0.00 | 0.03 | 9.45 | 8.96 | 6.14 | 0.00 | 0.02 | 1.872 | 2.185 | 155.00 | 41.8 |
| 7.1 | -1.90 | -1.00 | 0.60 | 0.00 | 0.02 | 7.81 | 8.35 | 6.88 | 0.00 | 0.01 | 1.865 | 2.059 | 148.17 | 40.1 |
| 7.2 | -1.00 | -1.26 | 0.14 | 0.01 | 0.03 | 7.14 | 8.46 | 7.26 | 0.00 | 0.02 | 1.864 | 2.044 | 149.17 | 39.7 |
| 7.3 | -0.07 | -1.33 | -0.34 | 0.00 | 0.00 | 7.86 | 8.19 | 7.10 | 0.00 | 0.01 | 1.892 | 2.039 | 150.89 | 39.5 |
| 7.4 | -1.04 | -1.66 | -0.37 | 0.00 | 0.02 | 8.68 | 7.97 | 7.05 | 0.00 | 0.01 | 1.863 | 2.120 | 159.03 | 41.2 |
| 7.5 | -1.87 | -1.43 | -0.90 | 0.00 | 0.00 | 8.24 | 8.04 | 7.15 | 0.00 | 0.03 | 1.808 | 2.160 | 164.23 | 42.3 |
| 7.6 | -2.82 | -2.86 | -1.28 | 0.00 | -0.02 | 7.59 | 8.36 | 6.79 | 0.01 | -0.01 | 1.674 | 2.264 | 174.37 | 45.3 |
| 7.7 | -2.53 | -3.38 | -1.66 | 0.00 | 0.01 | 5.88 | 6.46 | 6.38 | 0.00 | 0.00 | 1.451 | 2.151 | 167.91 | 45.5 |
| 7.8 | -1.55 | -2.48 | -1.50 | 0.00 | 0.00 | 6.04 | 5.87 | 5.84 | 0.00 | 0.00 | 1.476 | 2.005 | 158.52 | 41.9 |
| 7.9 | -1.68 | -2.12 | -1.52 | 0.00 | 0.00 | 5.96 | 5.85 | 5.86 | 0.00 | -0.01 | 1.480 | 1.991 | 159.38 | 41.5 |
| 8.0 | -1.34 | -2.18 | -1.71 | 0.00 | 0.00 | 6.23 | 6.17 | 5.58 | 0.00 | 0.00 | 1.499 | 1.998 | 161.98 | 41.5 |
| 8.1 | -2.15 | -2.73 | -1.75 | 0.00 | 0.01 | 6.32 | 5.71 | 5.41 | 0.00 | -0.01 | 1.416 | 2.053 | 168.54 | 43.7 |
| 8.2 | -2.29 | -2.47 | -2.02 | 0.01 | 0.01 | 5.60 | 5.15 | 5.01 | 0.00 | 0.01 | 1.315 | 1.997 | 166.01 | 43.7 |
| 8.3 | -2.21 | -2.35 | -1.84 | 0.00 | 0.00 | 5.39 | 5.15 | 4.56 | 0.00 | -0.01 | 1.292 | 1.950 | 164.03 | 42.9 |
| 8.4 | -2.41 | -2.55 | -1.72 | 0.00 | 0.02 | 5.09 | 4.75 | 4.27 | 0.00 | 0.00 | 1.220 | 1.927 | 164.07 | 43.4 |
| 8.5 | -2.25 | -2.08 | -1.25 | 0.00 | 0.01 | 4.54 | 4.42 | 3.98 | 0.00 | 0.02 | 1.190 | 1.812 | 156.06 | 40.9 |
| 8.6 | -2.10 | -2.02 | -0.75 | 0.00 | 0.00 | 4.37 | 4.66 | 4.51 | 0.00 | 0.01 | 1.260 | 1.792 | 156.19 | 39.5 |
| 8.7 | -1.77 | -2.25 | -1.63 | 0.00 | 0.00 | 4.03 | 4.59 | 5.16 | 0.00 | -0.01 | 1.241 | 1.850 | 163.15 | 41.4 |
| 8.8 | -1.50 | -2.50 | -2.38 | 0.00 | 0.02 | 4.28 | 4.20 | 4.17 | 0.00 | 0.01 | 1.139 | 1.850 | 165.02 | 43.1 |
| 8.9 | -1.59 | -2.09 | -1.86 | 0.00 | 0.00 | 4.32 | 3.61 | 3.35 | 0.00 | 0.02 | 1.082 | 1.737 | 156.69 | 41.4 |
| 9.0 | -1.75 | -1.67 | -1.28 | 0.00 | 0.00 | 4.58 | 3.98 | 3.47 | 0.00 | 0.00 | 1.170 | 1.713 | 156.27 | 38.7 |
| 9.1 | -2.55 | -2.03 | -1.39 | -0.01 | 0.00 | 4.14 | 4.02 | 3.71 | 0.00 | 0.00 | 1.104 | 1.792 | 165.27 | 42.0 |
| 9.2 | -2.28 | -1.93 | -1.57 | 0.00 | 0.00 | 3.20 | 3.79 | 3.55 | 0.00 | 0.00 | 1.020 | 1.722 | 160.61 | 42.3 |
| 9.3 | -1.76 | -2.15 | -1.66 | 0.00 | 0.00 | 2.91 | 3.90 | 3.21 | 0.00 | 0.00 | 0.991 | 1.685 | 158.83 | 41.7 |
| 9.4 | -1.22 | -2.31 | -1.44 | 0.00 | 0.01 | 2.94 | 3.42 | 2.93 | 0.00 | 0.00 | 0.963 | 1.608 | 153.19 | 39.9 |
| 9.5 | -1.12 | -2.13 | -1.22 | 0.00 | 0.01 | 3.31 | 3.14 | 2.71 | 0.00 | 0.01 | 0.976 | 1.563 | 150.53 | 38.5 |
| 9.6 | -1.32 | -1.88 | -0.84 | 0.00 | 0.00 | 3.27 | 3.01 | 2.80 | 0.00 | 0.00 | 0.991 | 1.526 | 148.51 | 37.0 |
| 9.7 | -1.17 | -1.92 | -0.98 | 0.01 | 0.00 | 3.05 | 3.12 | 2.94 | 0.00 | 0.00 | 0.992 | 1.530 | 150.41 | 37.0 |
| 9.8 | -1.00 | -2.02 | -0.79 | 0.00 | 0.01 | 3.15 | 2.73 | 2.62 | 0.00 | 0.00 | 0.958 | 1.479 | 146.91 | 36.5 |
| 9.9 | -1.00 | -1.65 | -0.47 | 0.00 | 0.01 | 3.27 | 2.57 | 2.93 | 0.00 | 0.01 | 1.015 | 1.439 | 144.43 | 34.3 |
| 10.0 | -1.15 | -1.42 | -0.66 | 0.00 | -0.01 | 3.30 | 2.59 | 3.13 | 0.01 | 0.01 | 1.029 | 1.460 | 148.02 | 34.6 |
| 10.1 | -1.20 | -1.31 | -0.79 | 0.00 | 0.00 | 3.17 | 2.97 | 3.09 | 0.00 | -0.01 | 1.041 | 1.478 | 151.27 | 34.5 |
| 10.2 | -1.13 | -1.81 | -0.81 | 0.00 | 0.02 | 3.07 | 3.00 | 3.07 | 0.00 | 0.00 | 1.009 | 1.507 | 155.83 | 36.1 |
| 10.3 | -1.11 | -2.00 | -0.97 | 0.00 | 0.00 | 3.19 | 2.59 | 3.12 | 0.00 | 0.01 | 0.975 | 1.520 | 158.73 | 37.8 |
| 10.4 | -1.32 | -1.90 | -1.20 | 0.00 | 0.00 | 3.10 | 2.15 | 2.84 | 0.01 | 0.00 | 0.894 | 1.507 | 158.90 | 39.8 |
| 10.5 | -1.28 | -1.56 | -1.04 | 0.00 | 0.00 | 2.92 | 1.94 | 2.59 | 0.00 | 0.00 | 0.868 | 1.431 | 152.28 | 38.1 |
| 10.6 | -1.29 | -1.36 | -0.95 | 0.00 | 0.01 | 2.94 | 1.97 | 2.51 | 0.00 | 0.01 | 0.881 | 1.405 | 150.98 | 36.6 |
| 10.7 | -1.37 | -1.28 | -0.88 | 0.00 | 0.00 | 2.80 | 1.86 | 2.49 | 0.00 | 0.02 | 0.860 | 1.385 | 150.15 | 36.5 |
| 10.8 | -1.35 | -0.99 | -0.79 | 0.00 | -0.01 | 2.68 | 1.82 | 2.31 | 0.00 | 0.00 | 0.853 | 1.331 | 145.69 | 34.6 |
| 10.9 | -1.37 | -0.87 | -0.53 | 0.00 | 0.00 | 2.63 | 1.98 | 2.40 | 0.00 | 0.00 | 0.890 | 1.311 | 144.83 | 32.7 |
| 11.0 | -1.38 | -0.81 | -0.55 | 0.00 | 0.00 | 2.40 | 2.01 | 2.53 | 0.00 | -0.01 | 0.886 | 1.304 | 145.39 | 32.8 |
| 11.1 | -1.22 | -0.77 | -0.51 | 0.00 | 0.01 | 2.30 | 2.16 | 2.66 | 0.00 | 0.00 | 0.917 | 1.293 | 145.49 | 31.8 |
| 11.2 | -1.10 | -0.86 | -0.86 | 0.00 | 0.00 | 2.26 | 2.17 | 2.82 | 0.00 | 0.01 | 0.909 | 1.329 | 150.91 | 33.0 |
| 11.3 | -0.97 | -0.85 | -1.13 | 0.00 | -0.01 | 2.34 | 2.20 | 2.35 | 0.00 | 0.00 | 0.870 | 1.319 | 151.09 | 33.5 |
| 11.4 | -1.06 | -0.97 | -0.72 | 0.00 | -0.01 | 2.53 | 2.15 | 2.00 | 0.00 | 0.00 | 0.863 | 1.289 | 148.98 | 32.7 |
| 11.5 | -1.44 | -0.89 | -0.35 | 0.00 | 0.00 | 2.43 | 2.08 | 2.19 | 0.00 | -0.01 | 0.869 | 1.284 | 149.70 | 32.3 |
| 11.6 | -1.40 | -0.96 | -0.36 | 0.00 | 0.01 | 1.89 | 2.11 | 2.60 | 0.00 | 0.00 | 0.858 | 1.281 | 150.58 | 33.8 |
| 11.7 | -0.94 | -0.99 | -0.66 | 0.00 | 0.00 | 1.79 | 1.97 | 2.67 | 0.00 | 0.00 | 0.850 | 1.260 | 149.47 | 32.9 |
| 12.0 | -1.10 | -0.83 | -1.26 | 0.00 | 0.00 | 2.10 | 1.99 | 2.33 | 0.00 | 0.01 | 0.815 | 1.315 | 159.89 | 35.0 |
| 12.5 | -1.21 | -0.64 | -0.71 | 0.00 | 0.01 | 1.81 | 1.75 | 2.15 | 0.00 | 0.00 | 0.784 | 1.211 | 153.47 | 32.8 |
| 13.0 | -1.05 | -1.05 | -0.92 | 0.00 | 0.00 | 1.57 | 1.67 | 1.98 | 0.00 | 0.01 | 0.709 | 1.229 | 161.91 | 36.2 |
| 13.5 | -0.67 | -0.61 | -0.93 | 0.00 | 0.00 | 1.40 | 1.27 | 1.51 | 0.00 | 0.00 | 0.647 | 1.075 | 147.15 | 33.0 |
| 14.0 | -0.55 | -0.63 | -0.83 | 0.00 | -0.01 | 1.37 | 1.23 | 1.34 | 0.00 | 0.00 | 0.634 | 1.035 | 146.87 | 32.2 |
| 14.5 | -0.46 | -0.62 | -0.58 | 0.00 | 0.00 | 1.24 | 1.15 | 1.35 | 0.00 | 0.00 | 0.638 | 0.978 | 143.75 | 30.0 |
| 15.0 | -0.68 | -0.62 | -0.51 | 0.00 | 0.00 | 1.14 | 0.95 | 1.09 | 0.00 | 0.00 | 0.554 | 0.955 | 145.16 | 33.5 |
| 15.5 | -0.48 | -0.38 | -0.52 | 0.00 | 0.00 | 0.88 | 0.94 | 0.98 | 0.00 | 0.00 | 0.539 | 0.866 | 136.10 | 30.9 |
| 16.0 | -0.39 | -0.48 | -0.39 | 0.00 | 0.00 | 0.80 | 0.78 | 0.77 | 0.00 | 0.00 | 0.483 | 0.809 | 131.12 | 32.3 |
| 16.5 | -0.35 | -0.41 | -0.29 | 0.00 | 0.00 | 0.72 | 0.76 | 0.79 | 0.00 | 0.00 | 0.492 | 0.769 | 128.66 | 30.2 |
| 17.0 | -0.29 | -0.33 | -0.27 | 0.00 | 0.00 | 0.68 | 0.60 | 0.81 | 0.00 | 0.00 | 0.480 | 0.726 | 125.10 | 29.7 |
| 17.5 | -0.17 | -0.13 | -0.22 | 0.00 | 0.00 | 0.69 | 0.64 | 0.72 | 0.00 | 0.00 | 0.516 | 0.663 | 117.51 | 24.5 |
| 18.0 | -0.25 | -0.25 | -0.27 | 0.00 | 0.00 | 0.46 | 0.49 | 0.57 | 0.00 | 0.00 | 0.395 | 0.643 | 117.37 | 33.2 |
| 18.5 | -0.11 | -0.09 | -0.13 | 0.00 | 0.00 | 0.40 | 0.38 | 0.42 | 0.00 | 0.00 | 0.391 | 0.513 | 96.17 | 28.8 |
| 19.0 | -0.04 | -0.04 | -0.06 | 0.00 | 0.00 | 0.36 | 0.40 | 0.37 | 0.00 | 0.00 | 0.409 | 0.461 | 88.72 | 25.6 |
| 19.5 | 0.06 | 0.07 | 0.05 | 0.00 | 0.00 | 0.27 | 0.26 | 0.31 | 0.00 | 0.00 | 0.418 | 0.336 | 66.37 | 21.3 |
| 20.0 | 0.08 | 0.10 | 0.10 | 0.00 | 0.00 | 0.30 | 0.30 | 0.27 | 0.00 | 0.00 | 0.447 | 0.323 | 65.47 | 18.6 |

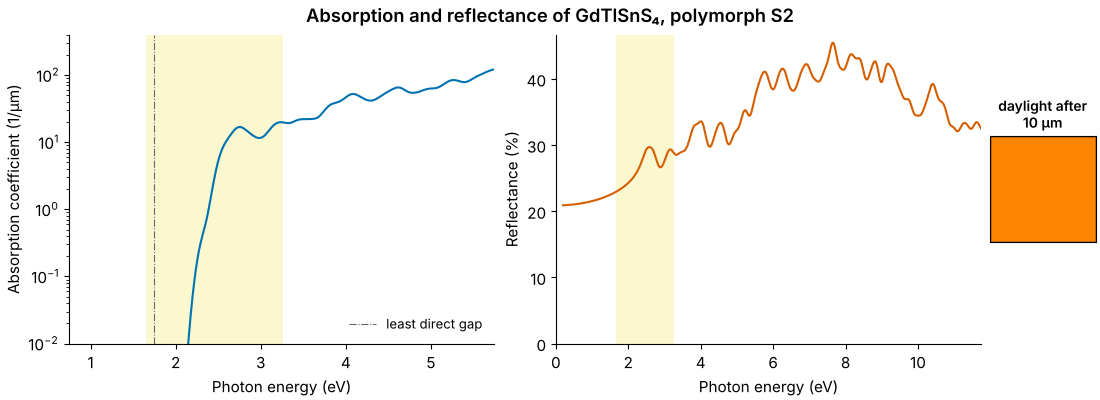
The absorption coefficient of the mean permittivity (left), and the reflectance face on as a mean over polarisations, smoothed by 0.05 eV (middle), moved up by 0.50 eV to HSE06's gap. Yellow marks the visible range. The square is the colour of daylight after 10 µm of the crystal, with no loss to reflection.

Daylight that has passed 10 µm of the crystal has the CIELAB coordinates L* 73, a* 53, b* 124, which is orange. With no shift it has L* 0, a* 2, b* 0, which is black. Daylight and the eye are the CIE's standards, D65 and the observer of 1931.

These are the most prominent peaks of the mean ε₂ between bands below 12 eV, after smoothing by 0.1 eV. The shares are those of the transitions within 0.25 eV of each, by the shells on which they start and end.

| Energy (eV) | ε₂ | Largest shares |
| --- | --- | --- |
| 2.74 | 3.30 | S p → Sn s 23% and S p → S p 22% |
| 5.72 | 11.77 | S p → Gd f 20%, S p → Gd d 18% and S p → Tl p 9% |

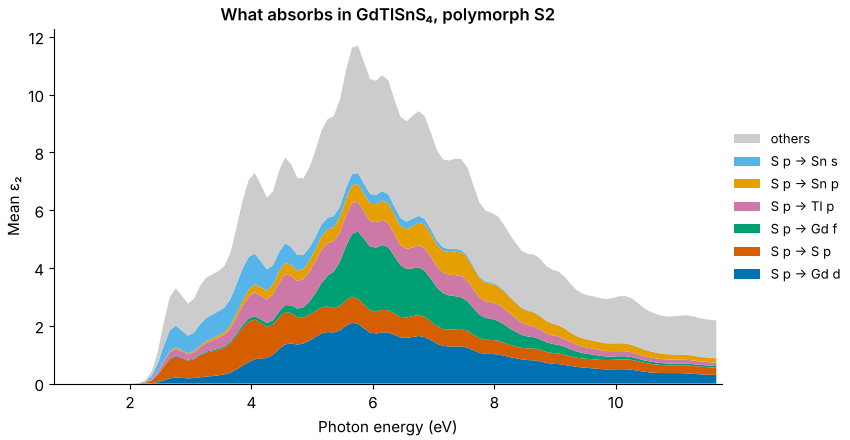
The mean ε₂, moved up by 0.50 eV to HSE06's gap, smoothed by 0.1 eV and split by the shells on which its transitions start and end. The shares are those at the coarser mesh's points, by the states' weights in the atoms' spheres.

#### Energy loss and films

A fast electron loses energy in proportion to −Im(1/ε), which peaks at a plasmon, where ε₁ passes through zero. A peak at which ε₁ stays far from zero comes from transitions between bands, and the main plasmon can lie above the range shown. Local fields, which are left out, move such peaks, and transitions above 30 eV count here only by their static part. The curve is highest near the end of its range, and isn't reliable there, since local fields can damp such a rise strongly and the calculated bands are running out.

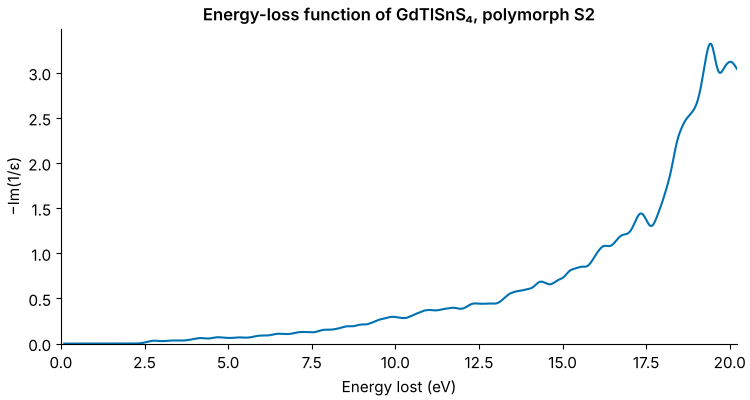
The loss function of the mean permittivity, as fast electrons would see it at small angles, moved up by 0.50 eV to HSE06's gap, smoothed by 0.1 eV.

A free-standing film of thickness d passes the share |(1 − r²) e^(iδ) / (1 − r² e^(2iδ))|² of the light, with r = (√ε − 1)/(√ε + 1) and δ = 2π √ε d/λ. The table gives it in %, for the mean permittivity.

| Wavelength (nm) | 50 nm | 200 nm | 1000 nm |
| --- | --- | --- | --- |
| 193 | 0.1 | 0.0 | 0.0 |
| 248 | 2.3 | 0.0 | 0.0 |
| 355 | 21.0 | 0.6 | 0.0 |
| 405 | 30.3 | 3.8 | 0.0 |
| 486 | 29.2 | 10.0 | 0.0 |
| 589 | 36.1 | 98.0 | 68.5 |
| 656 | 38.6 | 58.6 | 77.1 |
| 1064 | 57.0 | 98.3 | 71.8 |
| 1550 | 72.6 | 52.7 | 42.1 |
| 2500 | 87.0 | 43.7 | 76.8 |

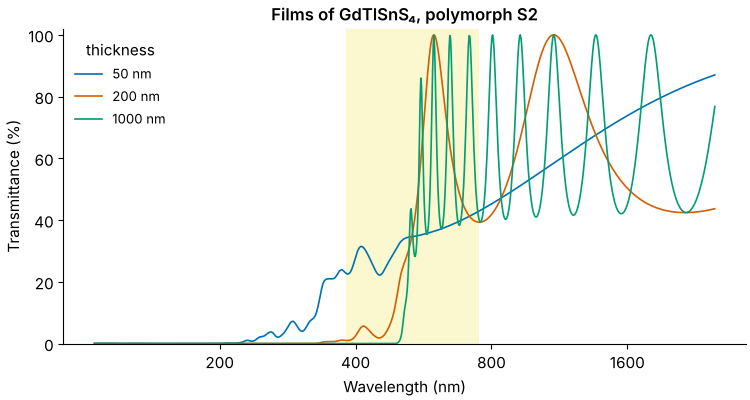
The transmittance of free-standing films of fine grains, with their interference fringes, moved up by 0.50 eV to HSE06's gap. Yellow marks the visible range.

#### Refractive index

Under the gap the principal indices are the roots of the tensor's eigenvalues, and the birefringence is the greatest less the least. The lattice's part, which lowers the index in the infrared, is left out.

| Wavelength (nm) | Least | Middle | Greatest | Mean | Birefringence |
| --- | --- | --- | --- | --- | --- |
| 1064 | 2.641 | 2.754 | 2.860 | 2.752 | 0.219 |
| 1550 | 2.611 | 2.716 | 2.815 | 2.714 | 0.205 |
| 2500 | 2.595 | 2.697 | 2.793 | 2.695 | 0.198 |
| 5000 | 2.588 | 2.688 | 2.783 | 2.686 | 0.195 |

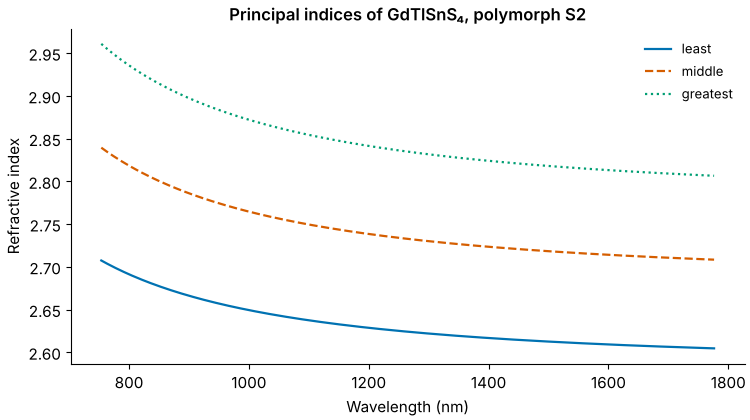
The three principal refractive indices where the crystal doesn't absorb by direct transitions, moved up by 0.50 eV to HSE06's gap. The lattice's part is left out.

Up to 1.31 eV the mean permittivity fits Sellmeier's form n² = 3.8230 + 3.3832 λ²/(λ² − 0.11294), with λ in µm, and misses by 7.9e-05 as a root mean square. From it come the group index, n − λ dn/dλ, and the dispersion of the group velocity, λ³/(2πc²) d²n/dλ². The lattice's part, which turns the dispersion negative in the infrared, is left out.

| Wavelength (nm) | Index | Group index | Dispersion (fs²/mm) |
| --- | --- | --- | --- |
| 1064 | 2.753 | 2.905 | 966 |
| 1550 | 2.715 | 2.780 | 562 |
| 2500 | 2.696 | 2.720 | 319 |

#### As a solar absorber

A film of thickness d with a mirror behind it absorbs the share 1 − exp(−2αd) of each energy in the standard spectrum AM1.5G (ASTM G173, 1000 W/m²), which gives its short-circuit current J. Its dark current is taken as the emission of a perfect absorber with its gap of 1.7145 eV, without spin–orbit coupling, at 300 K: J₀ = 2πq (kT)³ (x² + 2x + 2) exp(−x)/(h³c²) = 1.95e-23 mA/cm², with q the electron's charge and x the gap over kT. So a weak edge lowers the current, and isn't allowed to raise the open-circuit voltage, V = kT ln(J/J₀ + 1)/q. The efficiency is the greatest power on the diode's curve, J × V × the fill factor, over the sunlight's. All the sunlight above the gap would give 22.1 mA/cm² and 28.8%, which is Shockley and Queisser's limit. Defects, reflection and transport are left out.

| Thickness (nm) | J (mA/cm²) | Share of the light above the gap (%) | V (V) | Fill factor | Efficiency (%) |
| --- | --- | --- | --- | --- | --- |
| 50 | 5.01 | 23 | 1.393 | 0.909 | 6.3 |
| 100 | 6.47 | 29 | 1.400 | 0.909 | 8.2 |
| 200 | 7.42 | 34 | 1.404 | 0.909 | 9.5 |
| 500 | 8.33 | 38 | 1.407 | 0.910 | 10.7 |
| 1000 | 9.02 | 41 | 1.409 | 0.910 | 11.6 |
| 2000 | 9.70 | 44 | 1.411 | 0.910 | 12.4 |
| 5000 | 10.47 | 47 | 1.412 | 0.910 | 13.4 |

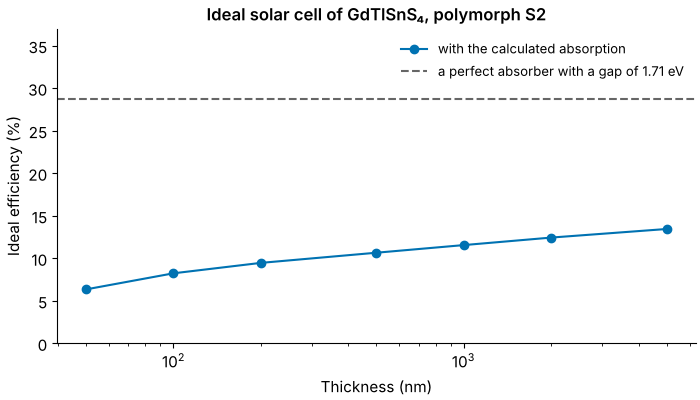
An ideal solar cell's efficiency against the film's thickness, with two passes of the light and a perfect absorber's dark current.

#### Error bars

Each value was found again from the coarser mesh's spectrum, and with the gap raised by its own error bar. Its error bar is the root of the sum of the two changes' squares. That covers the sampling of the Brillouin zone alone, and not along a₂ and a₃, where both meshes have the same count. The last column has each value with r²SCAN+rVV10+U's own gap, and so shows how much it hangs on the functional. Neither covers excitons, local fields or the lattice's motion.

|  | Finer mesh | Coarser mesh | Gap raised by its error bar | ± | With no shift |
| --- | --- | --- | --- | --- | --- |
| Mean electronic permittivity after the shift | 7.206 | 7.039 | 7.147 | 0.178 | 7.856 |
| Least principal permittivity | 6.685 | 6.394 | 6.634 | 0.295 | 7.235 |
| Greatest principal permittivity | 7.725 | 7.558 | 7.657 | 0.180 | 8.470 |
| Mean index at 1064 nm | 2.7519 | 2.7159 | 2.7383 | 0.0385 | – |
| Birefringence at 1064 nm without local fields | 0.2188 | 0.2369 | 0.2152 | 0.0184 | – |
| Energy at which absorption first reaches 1 per µm (eV) | 2.387 | 2.361 | 2.439 | 0.058 | 1.900 |
| Absorption 0.5 eV above the least direct gap (1/µm) | 0.15 | 0.15 | 0.15 | 0.00 | 0.11 |
| Absorption 1 eV above the least direct gap (1/µm) | 16.84 | 7.85 | 17.20 | 8.99 | 13.61 |
| Ideal solar efficiency of a 500 nm film (%) | 10.66 | 9.98 | 10.09 | 0.89 | 14.92 |
| Ideal solar efficiency of a 2 µm film (%) | 12.44 | 12.49 | 11.82 | 0.62 | 17.00 |
| Solar limit of a perfect absorber with the same gap (%) | 28.76 | 28.76 | 27.79 | 0.97 | 33.30 |
| Reflectance at 589 nm (%) | 24.87 | 24.06 | 24.49 | 0.89 | 30.19 |

The error bar of HSE06's gaps is the 0.0522 eV between its two meshes, and covers the mesh alone.

#### Limits

The run with spin–orbit coupling gave no result, because it ran out of time.

The filling of the f shell comes from one start, and other fillings weren't searched here.

The shift rests on HSE06. Another hybrid can give another gap, which the error bars don't cover.

Local fields differ between the axes, so they can change the birefringence by far more than its error bar here. A self-consistent response to a field includes them, and this spectrum doesn't.

Gaussians at a few k-points give the absorption just above the edge as separate bumps, and what they spill under the least direct gap is cut from ε₂ but kept in ε₁. So the onset and any thin film's efficiency are rough.

Transitions within an open shell (d–d or f–f), which are weak but can set a crystal's colour, aren't described by independent electrons. Nor are the multiplets and the pull of a hole left in such a shell, so an edge that starts on one is rough.

Further known sources of error: the mesh of k-points or wave vectors.
